# Simulated properties of Na4MnSiPt2Pb4CSeF36, polymorph S82

The nominal charges in Na4MnSiPt2Pb4CSeF36 are Na +1, Mn +4, Si +4, Pt +4, Pb +2, C +4, Se +4 and F -1. A structure search gave the polymorphs and their orderings their names. “The learned potential” is the interatomic potential of that search. Our DFT code, like VASP, is a plane-wave DFT code. r²SCAN+EpsX is a hybrid whose share of exact exchange is set by the crystal's calculated ε∞. These logs supplement a report on the compound, whose other calculations supply the inputs that aren't derived here.

S82, an ordered state, as relaxed in r²SCAN+rVV10 with no U, in fractional coordinates:
P1; a 9.095, b 9.576, c 9.872, α 64.4, β 62.7, γ 72.4
Na 0.400 0.323 0.136
Na 0.871 0.768 0.438
Na 0.166 0.663 0.826
Na 0.304 0.827 0.075
Mn 0.485 0.832 0.372
Si 0.079 0.574 0.209
Pt 0.694 0.769 0.824
Pt 0.003 0.139 0.172
Pb 0.088 0.077 0.512
Pb 0.540 0.105 0.505
Pb 0.851 0.017 0.970
Pb 0.717 0.498 0.213
C 0.169 0.440 0.625
Se 0.623 0.362 0.718
F 0.120 0.047 0.001
F 0.597 0.337 0.549
F 0.556 0.637 0.034
F 0.827 0.903 0.611
F 0.297 0.432 0.490
F 0.029 0.911 0.779
F 0.875 0.229 0.343
F 0.636 0.327 0.912
F 0.145 0.390 0.309
F 0.582 0.837 0.496
F 0.397 0.834 0.244
F 0.019 0.764 0.100
F 0.131 0.650 0.304
F 0.283 0.832 0.540
F 0.203 0.222 0.107
F 0.421 0.474 0.782
F 0.082 0.946 0.314
F 0.514 0.625 0.446
F 0.453 0.048 0.301
F 0.271 0.590 0.057
F 0.207 0.343 0.752
F 0.035 0.403 0.634
F 0.487 0.883 0.792
F 0.726 0.631 0.713
F 0.667 0.909 0.932
F 0.883 0.648 0.883
F 0.807 0.037 0.250
F 0.826 0.202 0.691
F 0.909 0.325 0.036
F 0.520 0.201 0.831
F 0.137 0.586 0.624
F 0.553 0.321 0.267
F 0.026 0.512 0.102
F 0.690 0.825 0.214
F 0.885 0.562 0.354
F 0.260 0.128 0.590
Na has 6 or 7 F at 2.22–2.61 Å; Mn has 6 F at 1.76–1.85 Å; Si has 6 F at 1.68–1.74 Å; Pt has 6 F at 1.93–1.96 Å; Pb has 4 to 7 F at 2.25–2.78 Å (uncounted ones from 2.71); Se has 5 F at 1.71–2.01 Å; C has 4 F at 1.32–1.34 Å.
By those neighbours, the Na polyhedra share corners with one another and form isolated groups; no two Mn share an anion; no two Si share an anion; no two Pt share an anion; the Pb polyhedra share corners and edges with one another and form isolated groups; no two Se share an anion; no two C share an anion. All the bonds between cations and anions together form a three-dimensional network.

A calculation below may use another cell or other axes, or relax the structure again.

## Magnetism of Na4MnSiPt2Pb4CSeF36, polymorph S82

These runs look for the magnetic ground state. They fix a Hubbard U, try several fillings of the open shells, and go on to compare spin orders where there are any to compare.

Starting structure, polymorph S82, as r²SCAN+rVV10 relaxed it
atoms  volume (Å³ an atom)
50     13.667

Our DFT code, linear response in r²SCAN+U, polymorph S82, in a first state, with U in = Mn 4.0 eV, Pt 4.0 eV, cell repeated 1×1×1
Crystal: 50 atoms, lattice volume = 683.338 Å³
Mn (atom 42 and its equivalents): n₀ = 4.7074, χ₀ = -0.2705 eV⁻¹, χ = -0.1084 eV⁻¹, U = 5.526 eV
Pt (atom 44 and its equivalents): n₀ = 7.6493, χ₀ = -0.1865 eV⁻¹, χ = -0.1149 eV⁻¹, U = 3.343 eV
Pt (atom 45 and its equivalents): n₀ = 7.6633, χ₀ = -0.1854 eV⁻¹, χ = -0.1137 eV⁻¹, U = 3.400 eV

Our DFT code, linear response in r²SCAN+U, polymorph S82, in the lowest state of the search below, with U in = Mn 5.53 eV, Pt 3.37 eV, cell repeated 1×1×1
Crystal: 50 atoms, lattice volume = 683.338 Å³
Mn (atom 42 and its equivalents): n₀ = 4.6745, χ₀ = -0.2552 eV⁻¹, χ = -0.1053 eV⁻¹, U = 5.579 eV
Pt (atom 44 and its equivalents): n₀ = 7.6523, χ₀ = -0.1869 eV⁻¹, χ = -0.1153 eV⁻¹, U = 3.322 eV
Pt (atom 45 and its equivalents): n₀ = 7.6663, χ₀ = -0.1858 eV⁻¹, χ = -0.1141 eV⁻¹, U = 3.380 eV

U by element, polymorph S82. The U used comes from the state before the last search, as the mean over that element's sites, and the last column is how far it moves when recalculated in that search's lowest state
element  U used (eV)  from             change (eV)
Mn       5.53         linear response  0.05
Pt       3.37         linear response  -0.02

Occupation-matrix control in r²SCAN+U, polymorph S82, Mn with 3 electrons: 12 of 12 starts converged, and the lowest 10 end within 1 meV an ion of each other
above lowest (eV an ion)  gap (eV)  moments (μB)
0.0000                    2.43      Mn +2.61 Pt +0.00,+0.00

Occupation-matrix control in r²SCAN+U, polymorph S82, Pt with 6 electrons: 9 of 9 starts converged, and the lowest 9 end within 1 meV an ion of each other
above lowest (eV an ion)  gap (eV)  moments (μB)
0.0000                    2.43      Mn +2.61 Pt +0.00,+0.00

U-ramping in r²SCAN+U, polymorph S82
share of U  E (eV)         gap (eV)
0           -118152.21096  2.565
0.1         -118151.50235  2.588
0.2         -118150.79743  2.603
0.4         -118149.39899  2.603
0.6         -118148.0162   2.574
0.8         -118146.64972  2.517
1           -118145.30031  2.438

The routes to the ground state at that U, polymorph S82. Each is named for its start, which the run is free to leave. The fillings tried have the nominal charge's count of electrons, or one within an electron of it. Where none of them beat the state that the search began with, an element's lowest filling is that state's
route                          E (eV)         gap (eV)  moments (μB)
lowest of all                  -118145.30032  2.433     Mn +2.61 Pt +0.00,+0.00
each element's lowest filling  -118145.30032  2.431     Mn +2.61 Pt +0.00,+0.00
Our code's search              -118145.30032  2.433     Mn +2.61 Pt +0.00,+0.00
U-ramping                      -118145.30031  2.438     Mn +2.61 Pt +0.00,+0.00

The state that goes on, after relaxation of the cell and atoms in r²SCAN+U+D4, polymorph S82
state      atoms  volume (Å³ an atom)  space group  E (eV)         gap (eV)  moments (μB)
filling 1  50     14.037               P1           -118147.78368  2.314     Mn +2.66 Pt +0.00,+0.00

The primitive cell to which the supercells and wavevectors below refer, and its spins, polymorph S82
a =   9.1621  -0.0073   0.0071  (Å; length 9.162)
b =   2.9713   9.1891   0.0026  (Å; length 9.658)
c =   4.5551   3.0744   8.3382  (Å; length 9.986)
element  fractional position   moment (μB)
Mn       0.4849 0.8329 0.3713  +2.65

Collinear spin orders in r²SCAN+U, polymorph S82: the lowest 7 of 7, each against parallel spins in its own supercell (rows of the matrix on the primitive cell)
supercell    spins  above parallel (meV a primitive cell)  gap (eV)
101/010/002  ud     0.000                                  2.32
100/010/002  ud     0.002                                  2.33
200/010/001  ud     0.003                                  2.33
100/020/001  ud     0.008                                  2.33
101/011/002  ud     0.009                                  2.32
100/011/002  ud     0.011                                  2.33
110/020/001  ud     0.012                                  2.33

The order that is called the lowest from here on, polymorph S82
uu in 100/010/002

Heisenberg fit, E = −Σ J s·s′ over pairs of unit spins within 14.66 Å, polymorph S82: 7 orders, rms energy 0.008 meV, rms miss of an order that is left out 0.005 meV
pair   distance (Å)  pairs a cell  J (meV)  error (meV)
Mn–Mn  9.16–9.16     1             0.000    0.001
Mn–Mn  9.66–9.66     1             0.004    0.001
Mn–Mn  9.99–9.99     1             0.000    0.001
Mn–Mn  10.01–10.01   1             0.001    0.001
Mn–Mn  10.46–10.46   1             -0.000   0.001
Mn–Mn  11.09–11.09   1             -0.000   0.001
Mn–Mn  12.81–12.81   1             -0.000   0.001

Our DFT code, HSE06, polymorph S82, the lowest order, run in supercell 100/010/002
Crystal: 100 atoms, lattice volume = 1403.750 Å³
Magnetization: 6.0000 μB (422.0000 up, 416.0000 down)
Absolute magnetization: 6.7198 μB (∫|ρ↑−ρ↓|, with the PAW one-centre terms)
E sigma→0 (E₀):  -235993.695310 eV

Our DFT code, HSE06, polymorph S82, a rival (ud in 100/010/002), run in supercell 100/010/002
Crystal: 100 atoms, lattice volume = 1403.750 Å³
Magnetization: 0.0000 μB (419.0000 up, 419.0000 down)
Absolute magnetization: 6.7201 μB (∫|ρ↑−ρ↓|, with the PAW one-centre terms)
E sigma→0 (E₀):  -235993.695307 eV

That rival above the lowest order, polymorph S82. It is the closest among the orders that fit one supercell with the lowest, kept their moments before the hybrid and differ from it in the fitted pairs' alignments. The hybrid's difference is rounded to a hundredth of a meV
functional  meV a primitive cell
r²SCAN+U    0.002
HSE06       0.000
other orders that lie below that rival in r²SCAN+U and weren't run in HSE06: 1, the nearest within 0.000 meV of the lowest

No Monte Carlo for polymorph S82, as the fit doesn't determine the couplings: the orders' rms energy is under a tenth of a meV
range of the orders' energies, a spin, over k_B (K): 0.136

The lowest order after its own relaxation in r²SCAN+U+D4, polymorph S82. A supercell has its own k-mesh, so this energy doesn't compare with the primitive cell's
state         atoms  volume (Å³ an atom)  space group  E (eV)        gap (eV)  moments (μB)
lowest order  100    14.037               P1           -236295.5669  2.314     Mn +2.66,+2.66 Pt +0.00,+0.00,+0.00,+0.00



Our DFT code, the lowest of the runs with spin–orbit coupling, polymorph S82. Fully relativistic potentials give this energy a zero of its own.
r²SCAN+U gives a shell that isn't half full too little orbital moment, in an f shell by several times, so its orbital and total moments here are unreliable
Magnetization: |M| = 5.9974 μB,  M = (+1.2338, -2.0580, +5.4965) μB
E sigma→0 (E₀):  -235909.154666 eV
--- Hubbard shell moments (per corrected site; Tr N in electrons; μ in μ_B) ---
  shell 0 (Mn): Tr N=4.6696  μ_S=(+0.6275, -1.0466, +2.7958)  μ_L=(-0.0045, +0.0066, -0.0169)  μ=(+0.6230, -1.0400, +2.7789)
  shell 1 (Pt): Tr N=7.6138  μ_S=(+0.0000, +0.0000, +0.0000)  μ_L=(-0.0000, -0.0001, +0.0000)  μ=(+0.0000, -0.0000, +0.0001)
  shell 2 (Pt): Tr N=7.6268  μ_S=(+0.0000, -0.0001, +0.0002)  μ_L=(-0.0000, -0.0000, +0.0001)  μ=(+0.0000, -0.0001, +0.0003)
  shell 3 (Mn): Tr N=4.6696  μ_S=(+0.6275, -1.0466, +2.7958)  μ_L=(-0.0045, +0.0066, -0.0169)  μ=(+0.6230, -1.0400, +2.7789)
  shell 4 (Pt): Tr N=7.6138  μ_S=(+0.0000, +0.0000, +0.0000)  μ_L=(-0.0000, -0.0001, +0.0000)  μ=(+0.0000, -0.0000, +0.0001)
  (the other shells' lines are left out)

Our DFT code, high-frequency dielectric tensor by linear response in HSE06, polymorph S82, and the hybrid's share of exact exchange
  2.399   -0.004    0.052
 -0.004    2.416    0.026
  0.052    0.026    2.396
3 / trace = 3 / 7.211 = 0.416

On the structure relaxed in r2SCAN+EpsX+D4, polymorph S82 (100 atoms, P1, 13.857 Å³ an atom). The gaps are between the points of a coarse k-mesh, and so are upper limits
method and order              E (eV)         gap (eV)  net moment (μB)  moments (μB)
r2SCAN+EpsX+D4, lowest order  -236187.54568  6.694     6.0              Mn +2.53,+2.53 Pt +0.00,+0.00,+0.00,+0.00
HSE06+D4, lowest order        -236003.69067  4.105     6.0              Mn +2.44,+2.44 Pt +0.00,+0.00,+0.00,+0.00

The lowest order's own cell after that relaxation, and its moments over 0.3 μB, polymorph S82
a =   9.1044   0.0186   0.0471  (Å; length 9.105)
b =   2.9785   9.1456   0.0107  (Å; length 9.618)
c =  -2.9400  -3.0332  16.6399  (Å; length 17.168)
element  fractional position   moment (μB)
Mn       0.6713 0.0186 0.1862  +2.53
Mn       0.1713 0.5186 0.6862  +2.53

### Limits

An order is the lowest only among the collinear ones that were tried, and on the one state of the open shells that they started from. Any temperature is for classical spins with fitted couplings. For an open f shell that isn't half filled, those leave out the shell's large anisotropy, and the temperature is no prediction.

## Charges and bonding of Na4MnSiPt2Pb4CSeF36 in polymorph S82

It is one ordered structure, in space group P1.

Bader's analysis divides space at the surfaces across which the electron density has no gradient, so that each nucleus has a basin. The basins were found in the density of all electrons, rebuilt from the projector-augmented waves, with the weights of Yu and Trinkle in critic2. The smooth valence density was then added up in them, since a grid can't resolve the cusps at the nuclei.

The cell has 50 atoms, and these vectors in Å, which fix the axes x, y and z and all fractional coordinates: a₁ = (9.0947, -0.0304, 0.0163); a₂ = (2.9262, 9.1176, -0.0079); a₃ = (4.5223, 3.0293, 8.2357). The density is that of r²SCAN+rVV10 in VASP at 600 eV, on a 2×2×2 mesh of k-points, and is tabulated on a grid of 160×160×180 points. A Hubbard U − J of 2.5 eV on the d shell of Mn is added, as calculated in VASP for this composition, chosen within the range tried to match HSE06's moment, and the structure is kept as it was relaxed, without a U and with the relaxation's own spins. The spins are parallel, as in the relaxation, which need not be the lowest order.

```
       N       E                     dE             d eps       ncg     rms          rms(c)
DAV:   1     0.115818724219E+05    0.11582E+05   -0.18498E+05  8600   0.250E+03
DAV:   2     0.248731173032E+04   -0.90946E+04   -0.85758E+04 10144   0.122E+03
DAV:   3    -0.218669945403E+03   -0.27060E+04   -0.25085E+04 12300   0.684E+02
DAV:   4    -0.753564339558E+03   -0.53489E+03   -0.51456E+03 15536   0.344E+02
DAV:   5    -0.796807683654E+03   -0.43243E+02   -0.41414E+02 15688   0.104E+02
DAV:   6    -0.800662425193E+03   -0.38547E+01   -0.37192E+01 14848   0.259E+01    0.874E+01
DAV:   7    -0.616857965459E+03    0.18380E+03   -0.88957E+01 13992   0.576E+01    0.595E+01
DAV:   8    -0.607451367310E+03    0.94066E+01   -0.55826E+01 15056   0.478E+01    0.457E+01
DAV:   9    -0.608254213222E+03   -0.80285E+00   -0.66143E+00 14752   0.168E+01    0.444E+01
DAV:  10    -0.609926089947E+03   -0.16719E+01   -0.46174E+00 15352   0.179E+01    0.192E+01
DAV:  11    -0.608220386935E+03    0.17057E+01   -0.47217E+00 14760   0.260E+01    0.598E+00
DAV:  12    -0.608237728235E+03   -0.17341E-01   -0.10563E+00 14704   0.487E+00    0.252E+00
DAV:  13    -0.608224374682E+03    0.13354E-01   -0.14253E-01 15336   0.279E+00    0.113E+00
DAV:  14    -0.608225779877E+03   -0.14052E-02   -0.23241E-02 14880   0.719E-01    0.981E-01
DAV:  15    -0.608226209225E+03   -0.42935E-03   -0.25593E-03 14976   0.411E-01    0.700E-01
DAV:  16    -0.608225972734E+03    0.23649E-03   -0.41012E-03 14128   0.487E-01    0.332E-01
DAV:  17    -0.608225961110E+03    0.11624E-04   -0.15763E-03 15104   0.224E-01    0.151E-01
DAV:  18    -0.608225791936E+03    0.16917E-03   -0.42289E-04 13640   0.149E-01    0.160E-01
DAV:  19    -0.608225749863E+03    0.42073E-04   -0.22246E-04 12688   0.789E-02    0.492E-02
DAV:  20    -0.608225747862E+03    0.20006E-05   -0.52960E-05  8024   0.506E-02
   1 F= -.60822575E+03 E0= -.60822575E+03  d E =-.616788E-64  mag=     3.0000
```

This is critic2's table, with the atoms in order of atomic number. Volumes are in bohr³, each of 0.14818 Å³. The last column has the valence electrons in each basin, and the columns cp, ncp and mult, which label the sites, aren't used. Nor are Pop and Lap, the sums of the whole density and its Laplacian, which the cusps spoil.

```
* Integrated atomic properties
# Integrable properties 1 to 4
# Id   cp   ncp   Name  Z   mult     Volume            Pop             Lap          electrons
  1    1    1      C    6   --   1.14441024E+01  3.35910695E+00 -3.15284401E-01  1.35896527E+00
  2    2    2      F    9   --   1.05757025E+02  9.61707041E+00  6.47393956E+00  7.62026276E+00
  3    3    3      F    9   --   8.76874493E+01  9.67680997E+00  5.95136606E+00  7.67868715E+00
  4    4    4      F    9   --   9.52862459E+01  9.71684126E+00 -8.65961670E-01  7.62226393E+00
  5    5    5      F    9   --   9.65789477E+01  9.62512110E+00  9.07984432E-01  7.63940084E+00
  6    6    6      F    9   --   8.67211647E+01  9.66536835E+00 -2.68732064E-02  7.66930359E+00
  7    7    7      F    9   --   9.95688424E+01  9.76821947E+00 -6.07612222E-01  7.76275424E+00
  8    8    8      F    9   --   8.51989049E+01  9.61990201E+00  1.39783084E+00  7.63562953E+00
  9    9    9      F    9   --   1.05917727E+02  9.67370683E+00 -4.45768680E+00  7.66710279E+00
  10   10   10     F    9   --   9.31017324E+01  9.84307630E+00 -1.26007241E-01  7.85437039E+00
  11   11   11     F    9   --   9.21350263E+01  9.72063072E+00 -7.31876008E+00  7.68914868E+00
  12   12   12     F    9   --   1.03481044E+02  9.61777520E+00  1.07451706E+00  7.63991722E+00
  13   13   13     F    9   --   9.18141588E+01  9.90101413E+00  1.30344733E+00  7.85548132E+00
  14   14   14     F    9   --   9.42740146E+01  9.87631618E+00  8.91159500E-01  7.85557309E+00
  15   15   15     F    9   --   9.50122848E+01  9.67541349E+00  7.13487624E-01  7.67923551E+00
  16   16   16     F    9   --   1.08051838E+02  9.57399805E+00  1.56934778E-01  7.60243710E+00
  17   17   17     F    9   --   1.07646583E+02  9.63818129E+00 -1.09306534E+00  7.63795034E+00
  18   18   18     F    9   --   9.09955402E+01  9.60973997E+00  6.55274979E+00  7.62116575E+00
  19   19   19     F    9   --   8.96311593E+01  9.61775782E+00 -1.70723690E+00  7.62714150E+00
  20   20   20     F    9   --   9.99605158E+01  9.69229216E+00 -4.87076948E+00  7.71205864E+00
  21   21   21     F    9   --   1.02546131E+02  9.84573873E+00 -3.99097012E-01  7.86009150E+00
  22   22   22     F    9   --   9.72010434E+01  9.67201025E+00  1.23477113E+00  7.66314014E+00
  23   23   23     F    9   --   9.91773211E+01  9.64228651E+00  1.10976659E+00  7.66949242E+00
  24   24   24     F    9   --   1.13961132E+02  9.62977411E+00 -4.13357948E-03  7.63355277E+00
  25   25   25     F    9   --   1.04928489E+02  9.62362771E+00  4.00019417E+00  7.60848075E+00
  26   26   26     F    9   --   9.22329438E+01  9.61245792E+00  2.64971234E+00  7.62800351E+00
  27   27   27     F    9   --   9.30784530E+01  9.63254021E+00  3.34726119E-01  7.61374844E+00
  28   28   28     F    9   --   8.60133569E+01  9.77954659E+00 -2.86241929E+00  7.65491863E+00
  29   29   29     F    9   --   9.50638778E+01  9.69529362E+00 -1.15143446E+00  7.70987267E+00
  30   30   30     F    9   --   1.00458357E+02  9.59693285E+00 -4.78230342E-01  7.60062289E+00
  31   31   31     F    9   --   1.01571480E+02  9.60429201E+00  7.98309098E+00  7.58409896E+00
  32   32   32     F    9   --   9.62847943E+01  9.68417745E+00 -9.69018350E-01  7.66583898E+00
  33   33   33     F    9   --   1.03448800E+02  9.75611595E+00  4.38202057E-02  7.77500634E+00
  34   34   34     F    9   --   8.49124172E+01  9.85782538E+00  8.72821577E-01  7.84836442E+00
  35   35   35     F    9   --   8.31528591E+01  9.66893160E+00  7.61450997E+00  7.67548622E+00
  36   36   36     F    9   --   9.70316793E+01  9.85807103E+00  1.11426292E+00  7.85701030E+00
  37   37   37     F    9   --   1.07784111E+02  9.72882900E+00 -1.06079205E+00  7.75735011E+00
  38   38   38     Na   11  --   5.94896592E+01  1.00609224E+01  9.85118247E-02  6.08704150E+00
  39   39   39     Na   11  --   5.81637288E+01  1.01392068E+01 -2.26292839E-01  6.08912177E+00
  40   40   40     Na   11  --   6.37206042E+01  1.00573794E+01 -3.63586987E-01  6.07567670E+00
  41   41   41     Na   11  --   5.91396852E+01  1.00239156E+01 -8.93249014E-01  6.08529982E+00
  42   42   42     Si   14  --   1.59204025E+01  1.05612223E+01 -1.13154426E+00  6.58537208E-01
  43   43   43     Mn   25  --   4.13233528E+01  2.24051298E+01 -2.02647563E+00  1.27241424E+01
  44   44   44     Se   34  --   7.94731550E+01  3.17037234E+01  1.57142513E+00  3.58783704E+00
  45   45   45     Pt   78  --   8.34206017E+01  7.67220907E+01 -4.60844814E+00  1.60116634E+01
  46   46   46     Pt   78  --   8.14030961E+01  7.41714870E+01  2.08036766E-01  1.60312429E+01
  47   47   47     Pb   82  --   1.39487973E+02  7.94125786E+01 -5.74465267E+00  1.43571844E+01
  48   48   48     Pb   82  --   1.43152038E+02  7.98669952E+01  4.40828897E+00  1.43688003E+01
  49   49   49     Pb   82  --   1.49652842E+02  7.81464813E+01 -4.77005754E+00  1.43444617E+01
  50   50   50     Pb   82  --   1.37930434E+02  7.81825295E+01 -1.05886662E+01  1.43450630E+01
------------------------------------------------------------------------------------------------
  Sum                            4.61138913E+03  9.23830455E+02 -2.18065566E-11  4.09000001E+02
```

critic2 took 15.0 s, reading the grids included, with 16 threads (AMD EPYC).

The basins hold 409.000 of the cell's 409 valence electrons, and fill 683.34 of its 683.34 Å³. An atom's charge is the valence count that the calculation gives it, less the electrons N in its basin. Its radius is that of a sphere of the basin's volume.

The moments are sums of VASP's spin density in soft-edged spheres round the atoms, as large as can be without overlapping (radii Mn 0.80 Å). They miss the spin between the spheres, so they can lie below VASP's projected moments.

| Site | Atoms | Fractional position | Valence | N | Charge (e) | Volume (Å³) | Radius (Å) | Moment in a sphere (μB) |
| --- | --- | --- | --- | --- | --- | --- | --- | --- |
| Na1 | 1 | 0.400 0.323 0.136 | 7 | 6.087 | +0.913 | 8.82 | 1.28 | 0.00 |
| Na2 | 1 | 0.871 0.768 0.438 | 7 | 6.089 | +0.911 | 8.62 | 1.27 | 0.00 |
| Na3 | 1 | 0.166 0.663 0.826 | 7 | 6.076 | +0.924 | 9.44 | 1.31 | 0.00 |
| Na4 | 1 | 0.304 0.827 0.075 | 7 | 6.085 | +0.915 | 8.76 | 1.28 | 0.00 |
| Mn | 1 | 0.485 0.832 0.372 | 15 | 12.724 | +2.276 | 6.12 | 1.13 | +2.48 |
| Si | 1 | 0.080 0.574 0.209 | 4 | 0.658 | +3.341 | 2.36 | 0.83 | 0.00 |
| Pt1 | 1 | 0.694 0.769 0.824 | 18 | 16.012 | +1.988 | 12.36 | 1.43 | 0.00 |
| Pt2 | 1 | 0.003 0.139 0.172 | 18 | 16.031 | +1.969 | 12.06 | 1.42 | 0.00 |
| Pb1 | 1 | 0.088 0.077 0.512 | 16 | 14.357 | +1.643 | 20.67 | 1.70 | 0.00 |
| Pb2 | 1 | 0.540 0.105 0.505 | 16 | 14.369 | +1.631 | 21.21 | 1.72 | 0.00 |
| Pb3 | 1 | 0.851 0.017 0.970 | 16 | 14.345 | +1.655 | 22.18 | 1.74 | 0.00 |
| Pb4 | 1 | 0.717 0.498 0.213 | 16 | 14.345 | +1.655 | 20.44 | 1.70 | 0.00 |
| C | 1 | 0.169 0.440 0.625 | 4 | 1.359 | +2.641 | 1.70 | 0.74 | 0.00 |
| Se | 1 | 0.623 0.362 0.718 | 6 | 3.588 | +2.412 | 11.78 | 1.41 | 0.00 |
| F1 | 1 | 0.120 0.047 0.001 | 7 | 7.620 | -0.620 | 15.67 | 1.55 | 0.00 |
| F2 | 1 | 0.597 0.337 0.549 | 7 | 7.679 | -0.679 | 12.99 | 1.46 | 0.00 |
| F3 | 1 | 0.556 0.637 0.034 | 7 | 7.622 | -0.622 | 14.12 | 1.50 | 0.00 |
| F4 | 1 | 0.827 0.903 0.611 | 7 | 7.639 | -0.639 | 14.31 | 1.51 | 0.00 |
| F5 | 1 | 0.297 0.432 0.490 | 7 | 7.669 | -0.669 | 12.85 | 1.45 | 0.00 |
| F6 | 1 | 0.029 0.911 0.779 | 7 | 7.763 | -0.763 | 14.75 | 1.52 | 0.00 |
| F7 | 1 | 0.875 0.229 0.343 | 7 | 7.636 | -0.636 | 12.63 | 1.44 | 0.00 |
| F8 | 1 | 0.636 0.327 0.912 | 7 | 7.667 | -0.667 | 15.70 | 1.55 | 0.00 |
| F9 | 1 | 0.145 0.390 0.309 | 7 | 7.854 | -0.854 | 13.80 | 1.49 | 0.00 |
| F10 | 1 | 0.582 0.837 0.496 | 7 | 7.689 | -0.689 | 13.65 | 1.48 | +0.01 |
| F11 | 1 | 0.397 0.834 0.244 | 7 | 7.640 | -0.640 | 15.33 | 1.54 | +0.03 |
| F12 | 1 | 0.019 0.764 0.100 | 7 | 7.856 | -0.856 | 13.61 | 1.48 | 0.00 |
| F13 | 1 | 0.131 0.650 0.304 | 7 | 7.856 | -0.856 | 13.97 | 1.49 | 0.00 |
| F14 | 1 | 0.283 0.832 0.540 | 7 | 7.679 | -0.679 | 14.08 | 1.50 | +0.01 |
| F15 | 1 | 0.203 0.222 0.107 | 7 | 7.602 | -0.602 | 16.01 | 1.56 | 0.00 |
| F16 | 1 | 0.421 0.474 0.782 | 7 | 7.638 | -0.638 | 15.95 | 1.56 | 0.00 |
| F17 | 1 | 0.082 0.946 0.314 | 7 | 7.621 | -0.621 | 13.48 | 1.48 | 0.00 |
| F18 | 1 | 0.514 0.625 0.446 | 7 | 7.627 | -0.627 | 13.28 | 1.47 | +0.02 |
| F19 | 1 | 0.453 0.048 0.301 | 7 | 7.712 | -0.712 | 14.81 | 1.52 | +0.01 |
| F20 | 1 | 0.271 0.590 0.057 | 7 | 7.860 | -0.860 | 15.20 | 1.54 | 0.00 |
| F21 | 1 | 0.207 0.343 0.752 | 7 | 7.663 | -0.663 | 14.40 | 1.51 | 0.00 |
| F22 | 1 | 0.035 0.403 0.634 | 7 | 7.670 | -0.670 | 14.70 | 1.52 | 0.00 |
| F23 | 1 | 0.487 0.883 0.792 | 7 | 7.634 | -0.634 | 16.89 | 1.59 | 0.00 |
| F24 | 1 | 0.726 0.631 0.713 | 7 | 7.609 | -0.609 | 15.55 | 1.55 | 0.00 |
| F25 | 1 | 0.667 0.909 0.932 | 7 | 7.628 | -0.628 | 13.67 | 1.48 | 0.00 |
| F26 | 1 | 0.883 0.648 0.883 | 7 | 7.614 | -0.614 | 13.79 | 1.49 | 0.00 |
| F27 | 1 | 0.807 0.037 0.250 | 7 | 7.655 | -0.655 | 12.75 | 1.45 | 0.00 |
| F28 | 1 | 0.826 0.202 0.691 | 7 | 7.710 | -0.710 | 14.09 | 1.50 | 0.00 |
| F29 | 1 | 0.909 0.325 0.036 | 7 | 7.601 | -0.601 | 14.89 | 1.53 | 0.00 |
| F30 | 1 | 0.520 0.201 0.831 | 7 | 7.584 | -0.584 | 15.05 | 1.53 | 0.00 |
| F31 | 1 | 0.137 0.586 0.624 | 7 | 7.666 | -0.666 | 14.27 | 1.50 | 0.00 |
| F32 | 1 | 0.553 0.321 0.267 | 7 | 7.775 | -0.775 | 15.33 | 1.54 | 0.00 |
| F33 | 1 | 0.026 0.512 0.102 | 7 | 7.848 | -0.848 | 12.58 | 1.44 | 0.00 |
| F34 | 1 | 0.690 0.825 0.214 | 7 | 7.676 | -0.676 | 12.32 | 1.43 | +0.01 |
| F35 | 1 | 0.885 0.562 0.354 | 7 | 7.857 | -0.857 | 14.38 | 1.51 | 0.00 |
| F36 | 1 | 0.260 0.128 0.590 | 7 | 7.757 | -0.757 | 15.97 | 1.56 | 0.00 |

For an error bar the charges were found again in r²SCAN+U with lighter settings: 500 eV, a 1×1×1 mesh, a grid of 128×144×144 points and no rVV10.

```
* Integrated atomic properties
# Integrable properties 1 to 4
# Id   cp   ncp   Name  Z   mult     Volume            Pop             Lap          electrons
  1    1    1      C    6   --   1.15154364E+01  3.37085333E+00  1.08833060E-02  1.36748325E+00
  2    2    2      F    9   --   1.05526985E+02  9.61758984E+00 -1.46729775E+01  7.61960702E+00
  3    3    3      F    9   --   8.75564440E+01  9.63543823E+00 -1.12124891E+01  7.67801188E+00
  4    4    4      F    9   --   9.54663178E+01  9.69402287E+00 -3.10194950E-01  7.62180986E+00
  5    5    5      F    9   --   9.63783131E+01  9.76681082E+00 -2.11955545E+00  7.63829181E+00
  6    6    6      F    9   --   8.65319632E+01  9.67011827E+00  1.15946144E+00  7.66351591E+00
  7    7    7      F    9   --   9.95153409E+01  9.81028872E+00  5.73978395E-01  7.76272914E+00
  8    8    8      F    9   --   8.53562522E+01  9.65077706E+00  2.05016461E+00  7.63582864E+00
  9    9    9      F    9   --   1.05736040E+02  9.64102798E+00 -3.66953236E-01  7.66613088E+00
  10   10   10     F    9   --   9.31956093E+01  9.82970801E+00 -1.82180462E+00  7.85546745E+00
  11   11   11     F    9   --   9.22311674E+01  9.63232386E+00  1.03502227E+00  7.68894334E+00
  12   12   12     F    9   --   1.03379661E+02  9.75846367E+00  1.44751254E+00  7.63764574E+00
  13   13   13     F    9   --   9.20935151E+01  9.83707204E+00  1.96257859E+00  7.85815902E+00
  14   14   14     F    9   --   9.40701107E+01  9.83086447E+00 -9.58611942E-01  7.85468407E+00
  15   15   15     F    9   --   9.45543931E+01  9.66720854E+00 -2.70653746E-01  7.67689016E+00
  16   16   16     F    9   --   1.07729592E+02  9.62650583E+00 -4.46094430E-01  7.60079262E+00
  17   17   17     F    9   --   1.07362076E+02  9.64091852E+00  6.48125916E-03  7.63838708E+00
  18   18   18     F    9   --   9.11271152E+01  9.58407158E+00 -9.52950816E+00  7.62185714E+00
  19   19   19     F    9   --   8.97473035E+01  9.72288533E+00 -2.50056980E+00  7.62684220E+00
  20   20   20     F    9   --   9.98546403E+01  9.72574282E+00 -1.00787500E+01  7.71170554E+00
  21   21   21     F    9   --   1.02418038E+02  9.91691531E+00 -5.79470715E-01  7.85756471E+00
  22   22   22     F    9   --   9.71087357E+01  9.60408939E+00 -8.01848554E-01  7.66011744E+00
  23   23   23     F    9   --   9.90391137E+01  9.63842328E+00  3.15020785E+00  7.66571367E+00
  24   24   24     F    9   --   1.12866404E+02  9.60268457E+00 -1.19632239E+00  7.63190840E+00
  25   25   25     F    9   --   1.06061282E+02  9.59641214E+00 -1.90340450E+00  7.61042890E+00
  26   26   26     F    9   --   9.23867930E+01  9.60157487E+00  2.24364291E+00  7.62967127E+00
  27   27   27     F    9   --   9.29394946E+01  9.61070563E+00 -1.14630297E+00  7.61223792E+00
  28   28   28     F    9   --   8.57758439E+01  9.63334523E+00 -6.04634170E+00  7.65388614E+00
  29   29   29     F    9   --   9.49184453E+01  9.69393076E+00  1.87402455E+00  7.71107472E+00
  30   30   30     F    9   --   1.00621557E+02  9.58949475E+00  2.74262041E+00  7.60197549E+00
  31   31   31     F    9   --   1.01767286E+02  9.56214500E+00  2.31566144E+01  7.58594248E+00
  32   32   32     F    9   --   9.65682001E+01  9.62959036E+00  4.25290852E+00  7.66862333E+00
  33   33   33     F    9   --   1.03376678E+02  9.75336915E+00 -1.08015690E-01  7.77580969E+00
  34   34   34     F    9   --   8.48831283E+01  9.86090307E+00 -4.76329091E+00  7.84801221E+00
  35   35   35     F    9   --   8.29950072E+01  9.69030534E+00 -5.68538798E-01  7.67273323E+00
  36   36   36     F    9   --   9.67616452E+01  9.90530420E+00  2.30079239E+00  7.85403900E+00
  37   37   37     F    9   --   1.08129721E+02  9.73017326E+00 -5.57138401E+00  7.76126654E+00
  38   38   38     Na   11  --   5.94456407E+01  1.00146826E+01  1.74604614E+00  6.08714105E+00
  39   39   39     Na   11  --   5.83518273E+01  9.98868734E+00 -2.25524645E-01  6.08978906E+00
  40   40   40     Na   11  --   6.36648325E+01  1.00319788E+01 -2.23411183E+00  6.07595288E+00
  41   41   41     Na   11  --   5.91200842E+01  1.03381627E+01 -5.15224680E-01  6.08554626E+00
  42   42   42     Si   14  --   1.58991589E+01  1.07374096E+01  2.13702556E+00  6.58410865E-01
  43   43   43     Mn   25  --   4.14077139E+01  2.21806085E+01  1.35874782E+00  1.27350830E+01
  44   44   44     Se   34  --   7.93540918E+01  3.03793069E+01 -2.47617429E+00  3.58661166E+00
  45   45   45     Pt   78  --   8.31861568E+01  7.16899338E+01  1.22050132E-01  1.60110218E+01
  46   46   46     Pt   78  --   8.15445382E+01  7.66581630E+01  4.90855795E+00  1.60316501E+01
  47   47   47     Pb   82  --   1.39390392E+02  8.22098066E+01  1.24585818E+01  1.43560393E+01
  48   48   48     Pb   82  --   1.43455433E+02  8.58144464E+01  5.60196626E-01  1.43686101E+01
  49   49   49     Pb   82  --   1.49813120E+02  7.78772830E+01  1.34993616E+01  1.43422933E+01
  50   50   50     Pb   82  --   1.38264341E+02  7.53643431E+01 -2.98736386E+00  1.43452815E+01
  51    --   --    ??   --  --   2.52386619E-01  3.18916329E-04  2.38840150E-01  3.20433708E-04
  52    --   --    ??   --  --   3.33819860E-01  2.64493941E-04 -2.41602073E-02  2.65385970E-04
  53    --   --    ??   --  --   3.59939266E-01  2.03381657E-04  4.39341483E-01  2.02027260E-04
------------------------------------------------------------------------------------------------
  Sum                            4.61138913E+03  9.25617657E+02  3.06510373E-12  4.09000007E+02
```

critic2 took 12.3 s, reading the grids included, with 16 threads (AMD EPYC).

Then they were found with those settings in the hybrid HSE06, with no U.

```
       N       E                     dE             d eps       ncg     rms          rms(c)
DAV:   1    -0.302935740468E+03   -0.30294E+03   -0.13095E+01  1504   0.271E+01    0.532E+00
DAV:   2    -0.302875221631E+03    0.60519E-01   -0.73073E-01  1664   0.639E+00    0.317E+00
DAV:   3    -0.302778265953E+03    0.96956E-01   -0.14996E-01  1648   0.320E+00    0.224E+00
DAV:   4    -0.302744191321E+03    0.34075E-01   -0.52518E-02  1136   0.160E+00    0.169E+00
DAV:   5    -0.302731786827E+03    0.12404E-01   -0.23140E-02  1168   0.104E+00    0.125E+00
DAV:   6    -0.302727158431E+03    0.46284E-02   -0.78294E-03   768   0.592E-01    0.966E-01
DAV:   7    -0.302725304099E+03    0.18543E-02   -0.36684E-03   736   0.421E-01    0.717E-01
DAV:   8    -0.302724544187E+03    0.75991E-03   -0.14684E-03   640   0.288E-01    0.540E-01
DAV:   9    -0.302724193692E+03    0.35050E-03   -0.70078E-04   544   0.230E-01    0.407E-01
DAV:  10    -0.302724038667E+03    0.15502E-03   -0.56235E-04   544   0.193E-01    0.308E-01
DAV:  11    -0.302723979932E+03    0.58735E-04   -0.45010E-04   544   0.176E-01    0.234E-01
DAV:  12    -0.302723966163E+03    0.13770E-04   -0.35835E-04   544   0.161E-01    0.179E-01
DAV:  13    -0.302723966961E+03   -0.79788E-06   -0.27011E-04   544   0.152E-01    0.137E-01
DAV:  14    -0.302723975178E+03   -0.82175E-05   -0.20409E-04   528   0.130E-01
   1 F= -.30272398E+03 E0= -.30272398E+03  d E =-.273296E-85  mag=     3.0000
```

```
* Integrated atomic properties
# Integrable properties 1 to 4
# Id   cp   ncp   Name  Z   mult     Volume            Pop             Lap          electrons
  1    1    1      C    6   --   1.13455919E+01  3.35974998E+00  4.15853372E-03  1.35662720E+00
  2    2    2      F    9   --   1.05843898E+02  9.62930944E+00 -1.30727675E+01  7.63112196E+00
  3    3    3      F    9   --   8.80745623E+01  9.65477193E+00 -1.11561378E+01  7.69693064E+00
  4    4    4      F    9   --   9.58453579E+01  9.70636491E+00 -1.60678607E-01  7.63423619E+00
  5    5    5      F    9   --   9.68257050E+01  9.77961273E+00 -2.35146244E+00  7.65103690E+00
  6    6    6      F    9   --   8.67629135E+01  9.67325057E+00  1.18319532E+00  7.66661591E+00
  7    7    7      F    9   --   1.00007067E+02  9.82498278E+00  4.15950920E-01  7.77693703E+00
  8    8    8      F    9   --   8.59351653E+01  9.66687035E+00  7.41677560E-02  7.65178145E+00
  9    9    9      F    9   --   1.06116234E+02  9.65481051E+00 -9.47021731E-01  7.67956909E+00
  10   10   10     F    9   --   9.33177806E+01  9.82976922E+00 -1.96487202E+00  7.85577623E+00
  11   11   11     F    9   --   9.23911744E+01  9.64050225E+00  5.49349896E+00  7.69699575E+00
  12   12   12     F    9   --   1.03325325E+02  9.76115506E+00  1.43918241E+00  7.64049558E+00
  13   13   13     F    9   --   9.21872119E+01  9.83894698E+00  1.76125351E+00  7.86023648E+00
  14   14   14     F    9   --   9.39677449E+01  9.82881955E+00 -8.29373587E-01  7.85313931E+00
  15   15   15     F    9   --   9.46282477E+01  9.67377403E+00 -4.32979431E-01  7.68328525E+00
  16   16   16     F    9   --   1.07835177E+02  9.63593063E+00 -2.60608946E-01  7.61019662E+00
  17   17   17     F    9   --   1.07581727E+02  9.65222399E+00  1.42551757E-02  7.64945468E+00
  18   18   18     F    9   --   9.13613826E+01  9.59584804E+00 -7.67870746E+00  7.63361065E+00
  19   19   19     F    9   --   8.98828225E+01  9.72969766E+00 -2.59261974E+00  7.63369106E+00
  20   20   20     F    9   --   1.00214111E+02  9.73451779E+00 -1.26688908E+01  7.72028629E+00
  21   21   21     F    9   --   1.02263614E+02  9.91504636E+00 -5.30971766E-01  7.85616881E+00
  22   22   22     F    9   --   9.72694390E+01  9.60706110E+00 -8.10386795E-01  7.66281994E+00
  23   23   23     F    9   --   9.93104006E+01  9.64161385E+00  2.72845110E+00  7.66878270E+00
  24   24   24     F    9   --   1.13290480E+02  9.61481906E+00 -1.82373589E+00  7.64390872E+00
  25   25   25     F    9   --   1.06161189E+02  9.60648037E+00 -2.28218005E+00  7.62042318E+00
  26   26   26     F    9   --   9.27007430E+01  9.61383315E+00  1.42927023E+00  7.64177221E+00
  27   27   27     F    9   --   9.31212380E+01  9.62221127E+00 -9.38481097E-01  7.62358509E+00
  28   28   28     F    9   --   8.61839929E+01  9.64685667E+00 -8.38083980E+00  7.66729833E+00
  29   29   29     F    9   --   9.55967349E+01  9.71373234E+00  2.13142461E+00  7.73043395E+00
  30   30   30     F    9   --   1.01046988E+02  9.60329742E+00  3.60661065E+00  7.61561229E+00
  31   31   31     F    9   --   1.02076534E+02  9.56909991E+00  2.50846203E+01  7.59252871E+00
  32   32   32     F    9   --   9.67059324E+01  9.63204586E+00  4.39710783E+00  7.67107879E+00
  33   33   33     F    9   --   1.03911694E+02  9.76870984E+00 -1.32376780E-01  7.79078158E+00
  34   34   34     F    9   --   8.49796112E+01  9.86270311E+00 -4.64027291E+00  7.84997028E+00
  35   35   35     F    9   --   8.32944985E+01  9.69891724E+00 -1.99245024E+00  7.68130741E+00
  36   36   36     F    9   --   9.69249938E+01  9.90624019E+00  2.15286905E+00  7.85534596E+00
  37   37   37     F    9   --   1.08859755E+02  9.74633721E+00 -5.22576814E+00  7.77670603E+00
  38   38   38     Na   11  --   5.96263571E+01  1.00141843E+01  1.69508419E+00  6.08683413E+00
  39   39   39     Na   11  --   5.85838622E+01  9.98750964E+00 -2.49769540E-01  6.08902423E+00
  40   40   40     Na   11  --   6.39306181E+01  1.00316446E+01 -2.29060979E+00  6.07575837E+00
  41   41   41     Na   11  --   5.93221441E+01  1.03372346E+01 -7.41292848E-01  6.08499021E+00
  42   42   42     Si   14  --   1.60296798E+01  1.07531453E+01  2.03556881E+00  6.73524907E-01
  43   43   43     Mn   25  --   4.14514877E+01  2.21636909E+01  1.25140488E+00  1.27177356E+01
  44   44   44     Se   34  --   7.84026133E+01  3.03227760E+01 -1.97866009E+00  3.53120277E+00
  45   45   45     Pt   78  --   8.24826083E+01  7.16432567E+01  6.75869301E-01  1.59646934E+01
  46   46   46     Pt   78  --   8.09317617E+01  7.66122998E+01  3.87852323E+00  1.59859058E+01
  47   47   47     Pb   82  --   1.37279365E+02  8.21722314E+01  1.28082344E+01  1.43188676E+01
  48   48   48     Pb   82  --   1.41283612E+02  8.57748081E+01 -1.73359510E+00  1.43296454E+01
  49   49   49     Pb   82  --   1.47734650E+02  7.78405377E+01  1.43635380E+01  1.43059128E+01
  50   50   50     Pb   82  --   1.36174979E+02  7.53232387E+01 -1.42875561E+00  1.43045986E+01
  51    --   --    ??   --  --   2.46492884E-01  2.91949164E-04  2.00431223E-01  2.93543427E-04
  52    --   --    ??   --  --   3.33256537E-01  2.43166194E-04 -1.01841123E-02  2.45282004E-04
  53    --   --    ??   --  --   4.28602986E-01  2.25097486E-04  4.81780182E-01  2.25831650E-04
------------------------------------------------------------------------------------------------
  Sum                            4.61138913E+03  9.25617231E+02  4.62968552E-12  4.09000007E+02
```

The error bar is the root of the sum of the squares of the two changes in each element's mean. It covers the settings and the choice between these two functionals, and not the choice of how to divide space.

| Element | First run (e) | Lighter settings (e) | HSE06 (e) | ± |
| --- | --- | --- | --- | --- |
| Na | +0.916 | +0.915 | +0.916 | 0.001 |
| Mn | +2.276 | +2.265 | +2.282 | 0.021 |
| Si | +3.341 | +3.342 | +3.327 | 0.015 |
| Pt | +1.979 | +1.979 | +2.025 | 0.046 |
| Pb | +1.646 | +1.647 | +1.685 | 0.038 |
| Se | +2.412 | +2.413 | +2.469 | 0.055 |
| C | +2.641 | +2.633 | +2.643 | 0.014 |
| F | -0.691 | -0.691 | -0.699 | 0.009 |

Hirshfeld's rule divides space otherwise. It shares the density at each point among the atoms in proportion to their free, neutral densities, and usually gives smaller charges. Here it was applied to the smooth valence density of the first run.

```
* Integrated atomic properties
# Integrable properties 1 to 4
# Id   cp   ncp   Name  Z   mult     Volume            Pop             Lap          electrons
  1    1    1      C    6   --   6.72073162E+01  5.63023206E+00  6.72107450E+00  3.64693668E+00
  2    2    2      F    9   --   7.34901111E+01  9.20627388E+00 -1.69045226E+00  7.20661096E+00
  3    3    3      F    9   --   6.36522286E+01  9.20374245E+00 -1.98276526E+00  7.19875652E+00
  4    4    4      F    9   --   6.63855800E+01  9.27773883E+00 -1.85281604E+00  7.18000407E+00
  5    5    5      F    9   --   6.71942673E+01  9.20116379E+00 -1.76597282E+00  7.21279513E+00
  6    6    6      F    9   --   6.77668540E+01  9.03949098E+00 -1.98826622E+00  7.03911578E+00
  7    7    7      F    9   --   6.53709590E+01  9.27938983E+00 -2.00842108E+00  7.27082183E+00
  8    8    8      F    9   --   6.22655600E+01  9.18214854E+00 -1.86408191E+00  7.19501571E+00
  9    9    9      F    9   --   7.41120609E+01  9.19178767E+00 -1.90850723E+00  7.17721281E+00
  10   10   10     F    9   --   6.35584442E+01  9.18846359E+00 -2.36760144E+00  7.19381316E+00
  11   11   11     F    9   --   6.38979577E+01  9.23889069E+00 -1.95345387E+00  7.20858626E+00
  12   12   12     F    9   --   7.05541604E+01  9.19059851E+00 -1.67324515E+00  7.21485224E+00
  13   13   13     F    9   --   5.99481968E+01  9.23224486E+00 -2.52027267E+00  7.18191841E+00
  14   14   14     F    9   --   6.48003136E+01  9.21897168E+00 -2.31779781E+00  7.19221314E+00
  15   15   15     F    9   --   6.40548343E+01  9.18950829E+00 -1.99210746E+00  7.19450583E+00
  16   16   16     F    9   --   7.60885141E+01  9.19823352E+00 -1.53515965E+00  7.22386545E+00
  17   17   17     F    9   --   7.46977659E+01  9.15096329E+00 -1.91565293E+00  7.14152952E+00
  18   18   18     F    9   --   6.57548083E+01  9.18956451E+00 -1.75926553E+00  7.19822284E+00
  19   19   19     F    9   --   6.57229557E+01  9.19753013E+00 -1.71609613E+00  7.20904378E+00
  20   20   20     F    9   --   6.56169741E+01  9.19349759E+00 -2.02002480E+00  7.21462680E+00
  21   21   21     F    9   --   6.62278382E+01  9.17645989E+00 -2.39614086E+00  7.18540779E+00
  22   22   22     F    9   --   7.65735721E+01  9.06492173E+00 -1.88541738E+00  7.05178172E+00
  23   23   23     F    9   --   7.62287723E+01  9.02696725E+00 -1.93082395E+00  7.04995819E+00
  24   24   24     F    9   --   7.37678586E+01  9.20762888E+00 -1.75857355E+00  7.20865169E+00
  25   25   25     F    9   --   7.58537369E+01  9.25700066E+00 -1.50310971E+00  7.23902362E+00
  26   26   26     F    9   --   6.61441662E+01  9.19560770E+00 -1.75615264E+00  7.20797057E+00
  27   27   27     F    9   --   6.80806754E+01  9.23603561E+00 -1.64825737E+00  7.21434660E+00
  28   28   28     F    9   --   6.10390193E+01  9.32245710E+00 -1.94218424E+00  7.19508255E+00
  29   29   29     F    9   --   6.59462689E+01  9.21608744E+00 -2.05476391E+00  7.22535291E+00
  30   30   30     F    9   --   7.44629437E+01  9.21712109E+00 -1.58216083E+00  7.21795995E+00
  31   31   31     F    9   --   7.66413909E+01  9.12217991E+00 -1.76808537E+00  7.09121785E+00
  32   32   32     F    9   --   7.10502154E+01  9.06194768E+00 -2.05351160E+00  7.03953901E+00
  33   33   33     F    9   --   6.83147005E+01  9.27758032E+00 -1.94616497E+00  7.29393437E+00
  34   34   34     F    9   --   5.90460722E+01  9.19011812E+00 -2.45179469E+00  7.17451427E+00
  35   35   35     F    9   --   5.88924789E+01  9.18237773E+00 -2.02272486E+00  7.19013696E+00
  36   36   36     F    9   --   6.56868866E+01  9.20118426E+00 -2.36335297E+00  7.19435100E+00
  37   37   37     F    9   --   7.09719339E+01  9.26086623E+00 -1.92226079E+00  7.28621932E+00
  38   38   38     Na   11  --   1.41784918E+02  1.07460688E+01  2.91488863E+00  6.76935367E+00
  39   39   39     Na   11  --   1.25599883E+02  1.08410559E+01  3.01793582E+00  6.78844422E+00
  40   40   40     Na   11  --   1.49421472E+02  1.07240682E+01  2.94632463E+00  6.74080171E+00
  41   41   41     Na   11  --   1.45027050E+02  1.07038462E+01  2.94994138E+00  6.76341050E+00
  42   42   42     Si   14  --   1.06781309E+02  1.34871924E+01  9.85471754E+00  3.62151637E+00
  43   43   43     Mn   25  --   1.26619776E+02  2.41603823E+01  6.66797593E+00  1.44639902E+01
  44   44   44     Se   34  --   1.44832709E+02  3.34022191E+01  6.43779739E+00  5.32783461E+00
  45   45   45     Pt   78  --   1.40765275E+02  7.80186309E+01  5.00377281E+00  1.73245041E+01
  46   46   46     Pt   78  --   1.32927075E+02  7.54623449E+01  4.92285518E+00  1.73382601E+01
  47   47   47     Pb   82  --   2.17679333E+02  8.04334889E+01  4.60312089E+00  1.53840633E+01
  48   48   48     Pb   82  --   2.22795085E+02  8.08868118E+01  4.58093036E+00  1.53945103E+01
  49   49   49     Pb   82  --   2.28735900E+02  7.91494800E+01  4.54168456E+00  1.53526091E+01
  50   50   50     Pb   82  --   2.11350948E+02  7.91978889E+01  4.65442033E+00  1.53648073E+01
------------------------------------------------------------------------------------------------
  Sum                            4.61138913E+03  9.23830455E+02 -1.01585407E-09  4.09000001E+02
```

critic2 took 26.6 s, reading the grids included, with 16 threads (AMD EPYC).

| Element | Valence | Mean N | Hirshfeld charge (e) | Bader charge (e) |
| --- | --- | --- | --- | --- |
| Na | 7 | 6.766 | +0.234 | +0.916 |
| Mn | 15 | 14.464 | +0.536 | +2.276 |
| Si | 4 | 3.622 | +0.378 | +3.341 |
| Pt | 18 | 17.331 | +0.669 | +1.979 |
| Pb | 16 | 15.374 | +0.626 | +1.646 |
| Se | 6 | 5.328 | +0.672 | +2.412 |
| C | 4 | 3.647 | +0.353 | +2.641 |
| F | 7 | 7.187 | -0.187 | -0.691 |

The nominal charges are oxidation states that were assumed with the composition, and not calculated, so they need not be this structure's. Against them the mean Bader charges are Na +0.92 for +1 (92%), Mn +2.28 for +4 (57%), Si +3.34 for +4 (84%), Pt +1.98 for +4 (49%), Pb +1.65 for +2 (82%), Se +2.41 for +4 (60%), C +2.64 for +4 (66%) and F -0.69 for -1 (69%).

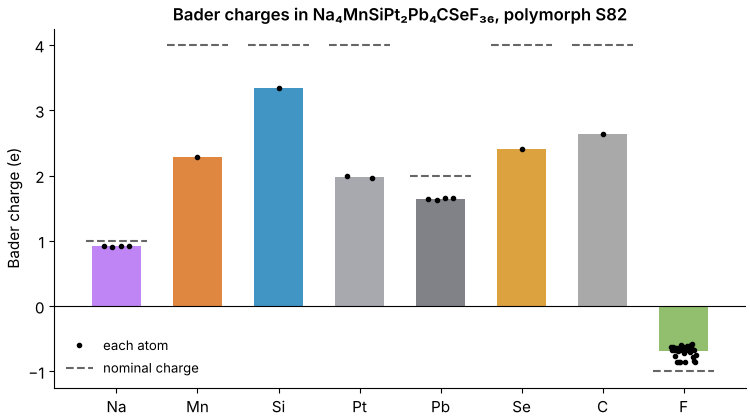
The Bader charge of each atom (dots) and each element's mean (bars), with the assumed nominal charges (dashed).

Neighbours are pairs with no third atom in the sphere that they span, and within 1.2 times either atom's nearest distance, with each distance scaled by the two covalent radii. A contact with under a fifth of the density of the densest one between the same elements is left out, as is one whose line dips twice. Along each pair's straight line the density of all electrons was interpolated, and its least value found. That lies close to the bond critical point of an unbent bond. It is low where closed shells touch, and higher where electrons are shared. Its place divides the distance into two radii.

| Pair | Distance (Å) | In the cell | Least density (e/Å³) | First radius (Å) | Second radius (Å) |
| --- | --- | --- | --- | --- | --- |
| C–F5 | 1.318 | 1 | 2.086 | 0.43 | 0.88 |
| C–F21 | 1.322 | 1 | 2.074 | 0.44 | 0.89 |
| C–F22 | 1.324 | 1 | 2.058 | 0.44 | 0.89 |
| C–F31 | 1.338 | 1 | 1.985 | 0.45 | 0.88 |
| Se–F30 | 1.714 | 1 | 1.300 | 0.82 | 0.89 |
| Se–F16 | 1.797 | 1 | 1.069 | 0.86 | 0.93 |
| Se–F8 | 1.849 | 1 | 0.960 | 0.91 | 0.94 |
| Se–F2 | 1.905 | 1 | 0.844 | 0.95 | 0.95 |
| Se–F28 | 2.005 | 1 | 0.674 | 1.00 | 1.00 |
| Pt2–F15 | 1.931 | 1 | 0.926 | 1.00 | 0.93 |
| Pt1–F24 | 1.938 | 1 | 0.908 | 1.01 | 0.93 |
| Pt1–F26 | 1.939 | 1 | 0.899 | 1.01 | 0.93 |
| Pt2–F17 | 1.942 | 1 | 0.892 | 1.01 | 0.93 |
| Pt2–F29 | 1.944 | 1 | 0.894 | 1.01 | 0.93 |
| Pt1–F3 | 1.945 | 1 | 0.874 | 1.01 | 0.93 |
| Pt2–F1 | 1.946 | 1 | 0.878 | 1.01 | 0.93 |
| Pt1–F25 | 1.950 | 1 | 0.860 | 1.01 | 0.94 |
| Pt1–F4 | 1.953 | 1 | 0.859 | 1.02 | 0.94 |
| Pt2–F7 | 1.953 | 1 | 0.857 | 1.02 | 0.94 |
| Pt1–F23 | 1.957 | 1 | 0.853 | 1.02 | 0.94 |
| Pt2–F27 | 1.964 | 1 | 0.829 | 1.02 | 0.94 |
| Mn–F11 | 1.765 | 1 | 0.981 | 0.88 | 0.88 |
| Mn–F18 | 1.770 | 1 | 0.976 | 0.89 | 0.89 |
| Mn–F34 | 1.810 | 1 | 0.851 | 0.89 | 0.92 |
| Mn–F14 | 1.819 | 1 | 0.830 | 0.89 | 0.93 |
| Mn–F10 | 1.829 | 1 | 0.810 | 0.90 | 0.93 |
| Mn–F19 | 1.852 | 1 | 0.758 | 0.91 | 0.94 |
| Si–F13 | 1.678 | 1 | 0.833 | 0.69 | 0.99 |
| Si–F9 | 1.685 | 1 | 0.810 | 0.69 | 0.99 |
| Si–F35 | 1.689 | 1 | 0.806 | 0.69 | 1.00 |
| Si–F33 | 1.693 | 1 | 0.792 | 0.69 | 1.00 |
| Si–F20 | 1.697 | 1 | 0.792 | 0.70 | 1.00 |
| Si–F12 | 1.736 | 1 | 0.699 | 0.71 | 1.02 |
| Pb2–F36 | 2.254 | 1 | 0.444 | 1.22 | 1.04 |
| Pb3–F6 | 2.255 | 1 | 0.445 | 1.22 | 1.04 |
| Pb1–F36 | 2.280 | 1 | 0.417 | 1.23 | 1.05 |
| Pb1–F6 | 2.315 | 1 | 0.383 | 1.25 | 1.06 |
| Pb4–F32 | 2.330 | 1 | 0.376 | 1.26 | 1.07 |
| Pb2–F32 | 2.345 | 1 | 0.365 | 1.27 | 1.08 |
| Pb3–F34 | 2.424 | 1 | 0.288 | 1.31 | 1.12 |
| Pb3–F25 | 2.443 | 1 | 0.276 | 1.32 | 1.12 |
| Pb1–F14 | 2.471 | 1 | 0.263 | 1.33 | 1.14 |
| Pb4–F3 | 2.485 | 1 | 0.261 | 1.34 | 1.14 |
| Pb2–F10 | 2.517 | 1 | 0.243 | 1.36 | 1.16 |
| Pb4–F33 | 2.530 | 1 | 0.234 | 1.37 | 1.16 |
| Pb1–F28 | 2.548 | 1 | 0.218 | 1.38 | 1.17 |
| Pb3–F12 | 2.594 | 1 | 0.186 | 1.40 | 1.19 |
| Pb4–F29 | 2.605 | 1 | 0.199 | 1.41 | 1.20 |
| Pb3–F28 | 2.632 | 1 | 0.190 | 1.42 | 1.21 |
| Pb2–F23 | 2.637 | 1 | 0.191 | 1.42 | 1.21 |
| Pb4–F7 | 2.640 | 1 | 0.183 | 1.43 | 1.21 |
| Pb2–F2 | 2.678 | 1 | 0.169 | 1.47 | 1.21 |
| Pb3–F27 | 2.688 | 1 | 0.172 | 1.45 | 1.24 |
| Pb4–F18 | 2.711 | 1 | 0.161 | 1.46 | 1.25 |
| Pb4–F26 | 2.777 | 1 | 0.139 | 1.50 | 1.28 |
| Na4–F11 | 2.219 | 1 | 0.141 | 1.04 | 1.18 |
| Na1–F8 | 2.261 | 1 | 0.135 | 1.04 | 1.22 |
| Na1–F9 | 2.264 | 1 | 0.138 | 1.04 | 1.22 |
| Na3–F6 | 2.280 | 1 | 0.130 | 1.05 | 1.23 |
| Na1–F32 | 2.282 | 1 | 0.131 | 1.05 | 1.23 |
| Na2–F13 | 2.334 | 1 | 0.115 | 1.07 | 1.26 |
| Na4–F1 | 2.334 | 1 | 0.112 | 1.07 | 1.26 |
| Na2–F24 | 2.345 | 1 | 0.112 | 1.08 | 1.27 |
| Na4–F13 | 2.345 | 1 | 0.110 | 1.08 | 1.27 |
| Na2–F10 | 2.355 | 1 | 0.104 | 1.08 | 1.27 |
| Na3–F33 | 2.383 | 1 | 0.098 | 1.10 | 1.29 |
| Na2–F35 | 2.393 | 1 | 0.098 | 1.10 | 1.29 |
| Na2–F4 | 2.394 | 1 | 0.097 | 1.10 | 1.29 |
| Na3–F26 | 2.403 | 1 | 0.087 | 1.11 | 1.30 |
| Na1–F20 | 2.414 | 1 | 0.091 | 1.11 | 1.30 |
| Na4–F23 | 2.421 | 1 | 0.090 | 1.11 | 1.31 |
| Na1–F15 | 2.446 | 1 | 0.074 | 1.13 | 1.32 |
| Na4–F3 | 2.447 | 1 | 0.082 | 1.13 | 1.32 |
| Na1–F19 | 2.460 | 1 | 0.074 | 1.13 | 1.33 |
| Na3–F14 | 2.463 | 1 | 0.075 | 1.13 | 1.33 |
| Na3–F16 | 2.467 | 1 | 0.067 | 1.13 | 1.33 |
| Na4–F20 | 2.473 | 1 | 0.079 | 1.14 | 1.34 |
| Na2–F17 | 2.475 | 1 | 0.078 | 1.14 | 1.34 |
| Na2–F27 | 2.528 | 1 | 0.068 | 1.16 | 1.37 |
| Na3–F31 | 2.538 | 1 | 0.057 | 1.17 | 1.37 |
| Na3–F20 | 2.612 | 1 | 0.056 | 1.18 | 1.44 |
| Na4–F12 | 2.718 | 1 | 0.045 | 1.22 | 1.49 |

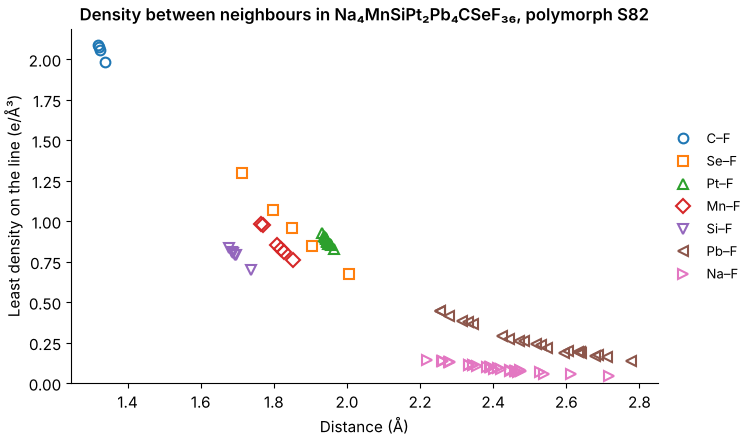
The least electron density on the straight line between each pair of neighbours, against their distance.

This is the density in e/Å³ along the densest contact of each pair of elements, against the share of the way from the first atom to the second.

| Share | C–F, 1.32 Å | Se–F, 1.71 Å | Pt–F, 1.93 Å | Mn–F, 1.76 Å | Si–F, 1.68 Å | Pb–F, 2.26 Å | Na–F, 2.22 Å |
| --- | --- | --- | --- | --- | --- | --- | --- |
| 0.15 | 12.5 | 75 | 98.3 | 22.4 | 32.4 | 45.4 | 12.6 |
| 0.20 | 4.39 | 31.9 | 27.4 | 15.6 | 12.8 | 18.8 | 5.46 |
| 0.25 | 2.52 | 12 | 12.1 | 9.62 | 4.86 | 9.4 | 2.28 |
| 0.30 | 2.12 | 4.8 | 6.28 | 5.24 | 1.99 | 4.52 | 0.958 |
| 0.35 | 2.09 | 2.36 | 3.31 | 2.79 | 1.07 | 2.21 | 0.422 |
| 0.40 | 2.18 | 1.56 | 1.85 | 1.6 | 0.84 | 1.15 | 0.211 |
| 0.45 | 2.35 | 1.32 | 1.19 | 1.1 | 0.877 | 0.676 | 0.145 |
| 0.50 | 2.64 | 1.32 | 0.949 | 0.981 | 1.05 | 0.481 | 0.156 |
| 0.55 | 3.05 | 1.48 | 0.952 | 1.11 | 1.35 | 0.449 | 0.231 |
| 0.60 | 3.68 | 1.82 | 1.15 | 1.47 | 1.84 | 0.551 | 0.391 |
| 0.65 | 4.6 | 2.42 | 1.59 | 2.1 | 2.58 | 0.833 | 0.707 |
| 0.70 | 5.87 | 3.4 | 2.38 | 3.14 | 3.74 | 1.42 | 1.32 |
| 0.75 | 7.49 | 4.91 | 3.7 | 4.78 | 5.48 | 2.53 | 2.47 |
| 0.80 | 9.46 | 7.05 | 5.79 | 7.16 | 7.9 | 4.57 | 4.57 |
| 0.85 | 14 | 9.81 | 8.67 | 10.2 | 11 | 7.95 | 7.97 |

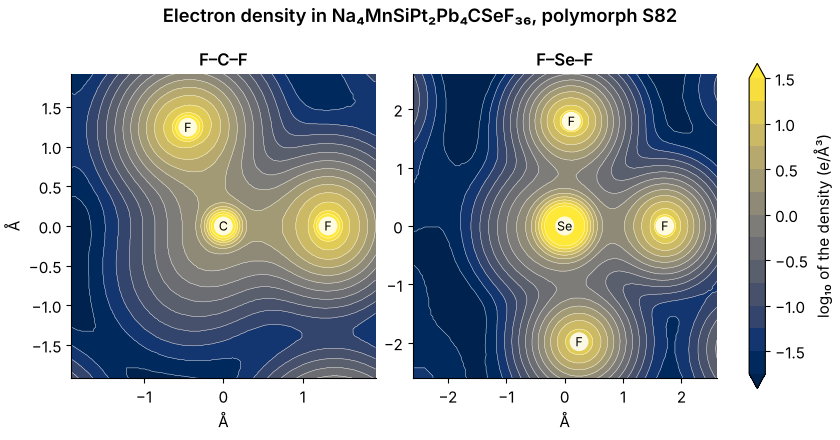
The density of all electrons in planes through F–C–F and F–Se–F, with contours a quarter of a decade apart. Atoms within 0.35 Å of a plane are labelled.

The electron localisation function, ELF, is near 1 where electrons pair, 0.5 in a uniform gas, and near 0 between closed shells. It was found from the smooth valence orbitals, as the mean of the two spins', on a grid of 54×60×60 points, so it is only qualitative near a nucleus, and means nothing inside the cores. These are its values along the same lines.

| Share | C–F | Se–F | Pt–F | Mn–F | Si–F | Pb–F | Na–F |
| --- | --- | --- | --- | --- | --- | --- | --- |
| 0.25 | 0.46 | 0.65 | 0.67 | 0.66 | 0.21 | 0.16 | 0.31 |
| 0.30 | 0.67 | 0.67 | 0.51 | 0.57 | 0.38 | 0.17 | 0.32 |
| 0.35 | 0.79 | 0.69 | 0.33 | 0.41 | 0.56 | 0.26 | 0.20 |
| 0.40 | 0.84 | 0.71 | 0.19 | 0.24 | 0.70 | 0.33 | 0.06 |
| 0.45 | 0.85 | 0.72 | 0.14 | 0.15 | 0.77 | 0.28 | 0.01 |
| 0.50 | 0.85 | 0.72 | 0.17 | 0.21 | 0.80 | 0.17 | 0.04 |
| 0.55 | 0.83 | 0.74 | 0.32 | 0.42 | 0.82 | 0.16 | 0.23 |
| 0.60 | 0.80 | 0.76 | 0.56 | 0.65 | 0.83 | 0.32 | 0.53 |
| 0.65 | 0.75 | 0.77 | 0.73 | 0.78 | 0.83 | 0.59 | 0.73 |
| 0.70 | 0.68 | 0.76 | 0.78 | 0.80 | 0.81 | 0.77 | 0.80 |
| 0.75 | 0.60 | 0.71 | 0.75 | 0.76 | 0.77 | 0.82 | 0.82 |

| Pair | Mean ELF where the density is least |
| --- | --- |
| C–F | 0.75 |
| Se–F | 0.57 |
| Pt–F | 0.20 |
| Mn–F | 0.18 |
| Si–F | 0.70 |
| Pb–F | 0.09 |
| Na–F | 0.01 |

Only the outer shell of Si counts in this ELF, which raises it beside that element even where a bond is ionic. A high value there doesn't show covalent bonding.

Its maxima above 0.6 that lie over 0.45 Å from every nucleus mark bonding pairs, lone pairs, or the closed outer shell of an anion or a cation. One this close to a heavy atom can lie inside its core. In a void with almost no density the function is unreliable. Those over 0.5 Å beyond the nearest atom's covalent radius aren't listed. This is the highest beside each site.

| Nearest site | ELF | Fractional position | Distance (Å) | Next nearest | Its distance (Å) |
| --- | --- | --- | --- | --- | --- |
| Na4 | 0.99 | 0.352 0.017 0.017 | 1.78 | F1 | 2.11 |
| Se | 0.99 | 0.685 0.433 0.650 | 0.85 | F2 | 2.11 |
| F5 | 0.88 | 0.278 0.400 0.467 | 0.55 | C | 1.56 |
| F22 | 0.88 | 0.019 0.450 0.583 | 0.55 | C | 1.57 |
| F21 | 0.88 | 0.148 0.317 0.800 | 0.57 | C | 1.58 |
| F31 | 0.88 | 0.185 0.617 0.567 | 0.55 | C | 1.57 |
| F30 | 0.87 | 0.481 0.200 0.800 | 0.56 | Se | 1.97 |
| F29 | 0.87 | 0.963 0.350 0.983 | 0.55 | Pt2 | 2.15 |
| F1 | 0.87 | 0.148 0.100 0.950 | 0.56 | Pt2 | 2.10 |
| F3 | 0.87 | 0.537 0.600 0.017 | 0.55 | Pt1 | 2.12 |
| F15 | 0.87 | 0.185 0.283 0.100 | 0.54 | Pt2 | 2.16 |
| F17 | 0.87 | 0.148 0.933 0.283 | 0.54 | F11 | 2.10 |
| F26 | 0.87 | 0.889 0.600 0.867 | 0.53 | Pt1 | 2.07 |
| F24 | 0.87 | 0.778 0.583 0.733 | 0.59 | Pt1 | 2.11 |
| F25 | 0.86 | 0.611 0.900 0.983 | 0.53 | Pt1 | 2.16 |
| F23 | 0.86 | 0.481 0.867 0.750 | 0.53 | Pt1 | 2.18 |
| F7 | 0.86 | 0.815 0.200 0.383 | 0.57 | Pt2 | 2.19 |
| F8 | 0.86 | 0.685 0.367 0.883 | 0.56 | Se | 1.97 |
| F4 | 0.86 | 0.852 0.867 0.567 | 0.60 | Na2 | 1.81 |
| F27 | 0.86 | 0.815 0.983 0.300 | 0.55 | Na2 | 1.99 |
| F16 | 0.86 | 0.426 0.533 0.733 | 0.56 | Se | 2.03 |
| F33 | 0.86 | 0.037 0.450 0.117 | 0.54 | Si | 1.98 |
| F13 | 0.86 | 0.130 0.617 0.367 | 0.56 | Si | 2.03 |
| F34 | 0.86 | 0.722 0.817 0.250 | 0.53 | Mn | 1.93 |
| F18 | 0.86 | 0.463 0.600 0.500 | 0.54 | Mn | 2.05 |
| F2 | 0.86 | 0.537 0.367 0.550 | 0.53 | Se | 2.12 |
| F10 | 0.86 | 0.574 0.783 0.550 | 0.55 | Mn | 2.09 |
| F9 | 0.86 | 0.148 0.383 0.367 | 0.56 | Si | 1.97 |
| F20 | 0.86 | 0.315 0.533 0.067 | 0.56 | Na1 | 1.87 |
| F35 | 0.86 | 0.852 0.617 0.367 | 0.55 | Na2 | 1.94 |
| F14 | 0.86 | 0.259 0.783 0.550 | 0.52 | Mn | 2.02 |
| F11 | 0.86 | 0.333 0.817 0.283 | 0.56 | Mn | 2.00 |
| F28 | 0.86 | 0.870 0.233 0.683 | 0.54 | Se | 2.17 |
| F12 | 0.85 | 0.074 0.800 0.067 | 0.58 | Si | 2.01 |
| F19 | 0.85 | 0.481 0.067 0.233 | 0.56 | Mn | 2.06 |
| C | 0.85 | 0.185 0.400 0.683 | 0.59 | F21 | 0.73 |
| F36 | 0.85 | 0.241 0.183 0.600 | 0.54 | F5 | 2.26 |
| F6 | 0.85 | 0.093 0.883 0.783 | 0.57 | Na3 | 1.93 |
| F32 | 0.85 | 0.574 0.300 0.217 | 0.54 | Na1 | 2.00 |
| Mn | 0.73 | 0.463 0.867 0.400 | 0.46 | F19 | 1.58 |

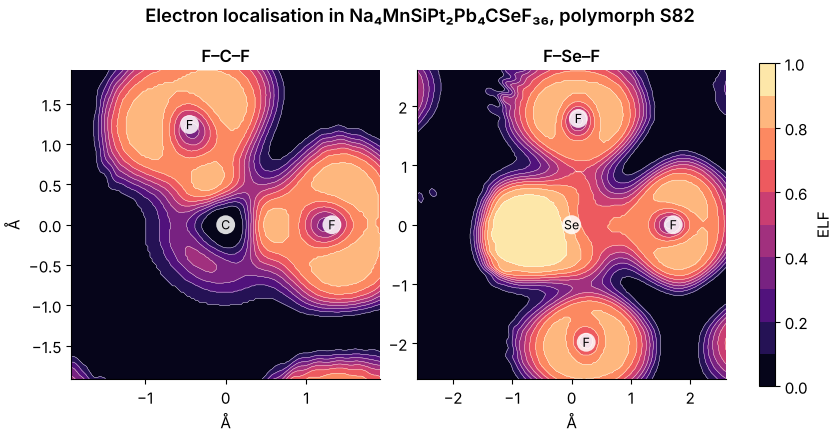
The electron localisation function of the valence electrons in planes through F–C–F and F–Se–F. Atoms within 0.35 Å of a plane are labelled, and values inside their cores mean nothing. Any specks or ragged edges where the density is low are numerical noise.

VASP averages an electron's electrostatic energy in the smooth density over a small sphere round each nucleus. Between atoms of one element, a lower energy tends to bind the core electrons more tightly. It isn't a core level, which also feels exchange and correlation, and the true shape of the atom's own shells inside its sphere. So calculated core levels can split by more or less. These are VASP's values in eV, with the atoms in order of atomic number.

```
 average (electrostatic) potential at core
       1-126.5547       2-121.0208       3-121.1233       4-121.2020       5-121.0456
       6-122.8818       7-120.1558       8-121.3173       9-121.4049      10-120.6593
      11-120.8686      12-120.5249      13-120.7177      14-120.6411      15-121.0540
      16-120.3778      17-121.6251      18-120.8417      19-120.7277      20-120.8771
      21-120.6631      22-122.8773      23-122.9282      24-120.8849      25-120.4542
      26-120.8868      27-120.7607      28-121.2747      29-120.9488      30-120.6885
      31-122.2622      32-123.0096      33-119.7894      34-120.9012      35-121.0797
      36-120.7370      37-119.8223      38 -50.8165      39 -50.9095      40 -51.1542
      41 -50.8201      42 -91.3267      43-100.7677      44 -65.2579      45-102.1154
      46-102.1699      47 -59.2234      48 -59.2027      49 -59.5079      50 -59.3328
```

| Site | Energy at the core (eV) | Below the element's mean (eV) | Madelung potential of the Bader charges (V) | Of the nominal charges (V) |
| --- | --- | --- | --- | --- |
| Na1 | -50.816 | -0.11 | -10.51 | -13.42 |
| Na2 | -50.910 | -0.02 | -8.88 | -10.10 |
| Na3 | -51.154 | +0.23 | -10.54 | -13.35 |
| Na4 | -50.820 | -0.10 | -10.20 | -12.57 |
| Mn | -100.768 | 0.00 | -23.95 | -39.38 |
| Si | -91.327 | 0.00 | -34.37 | -41.54 |
| Pt1 | -102.115 | -0.03 | -20.03 | -36.68 |
| Pt2 | -102.170 | +0.03 | -19.26 | -35.88 |
| Pb1 | -59.223 | -0.09 | -14.29 | -18.16 |
| Pb2 | -59.203 | -0.11 | -14.17 | -18.20 |
| Pb3 | -59.508 | +0.19 | -14.21 | -18.04 |
| Pb4 | -59.333 | +0.02 | -13.89 | -17.48 |
| C | -126.555 | 0.00 | -31.62 | -47.69 |
| Se | -65.258 | 0.00 | -23.31 | -37.55 |
| F1 | -121.021 | -0.06 | +6.87 | +12.30 |
| F2 | -121.123 | +0.04 | +8.65 | +13.02 |
| F3 | -121.202 | +0.12 | +7.10 | +12.58 |
| F4 | -121.046 | -0.04 | +7.90 | +13.85 |
| F5 | -122.882 | +1.80 | +12.80 | +19.15 |
| F6 | -120.156 | -0.93 | +7.31 | +8.22 |
| F7 | -121.317 | +0.23 | +8.60 | +14.85 |
| F8 | -121.405 | +0.32 | +8.44 | +12.83 |
| F9 | -120.659 | -0.43 | +13.25 | +14.99 |
| F10 | -120.869 | -0.22 | +9.12 | +14.73 |
| F11 | -120.525 | -0.56 | +7.68 | +13.09 |
| F12 | -120.718 | -0.37 | +12.75 | +14.20 |
| F13 | -120.641 | -0.44 | +13.31 | +15.03 |
| F14 | -121.054 | -0.03 | +8.25 | +13.07 |
| F15 | -120.378 | -0.71 | +5.97 | +11.49 |
| F16 | -121.625 | +0.54 | +7.77 | +12.51 |
| F17 | -120.842 | -0.24 | +7.41 | +13.28 |
| F18 | -120.728 | -0.36 | +8.16 | +14.39 |
| F19 | -120.877 | -0.21 | +8.86 | +13.46 |
| F20 | -120.663 | -0.42 | +12.56 | +13.57 |
| F21 | -122.877 | +1.79 | +12.52 | +18.97 |
| F22 | -122.928 | +1.84 | +13.44 | +20.49 |
| F23 | -120.885 | -0.20 | +6.92 | +12.26 |
| F24 | -120.454 | -0.63 | +7.06 | +13.79 |
| F25 | -120.887 | -0.20 | +6.85 | +12.30 |
| F26 | -120.761 | -0.32 | +6.64 | +12.20 |
| F27 | -121.275 | +0.19 | +8.73 | +14.78 |
| F28 | -120.949 | -0.14 | +9.01 | +13.03 |
| F29 | -120.689 | -0.40 | +6.44 | +12.40 |
| F30 | -122.262 | +1.18 | +6.84 | +11.93 |
| F31 | -123.010 | +1.93 | +12.94 | +19.43 |
| F32 | -119.789 | -1.29 | +7.37 | +8.15 |
| F33 | -120.901 | -0.18 | +13.22 | +15.01 |
| F34 | -121.080 | 0.00 | +9.18 | +14.72 |
| F35 | -120.737 | -0.35 | +13.99 | +16.60 |
| F36 | -119.822 | -1.26 | +7.06 | +8.22 |

The Madelung potentials are Ewald sums over point charges at the other nuclei. A higher one binds electrons more tightly, but it leaves out the atom's own charge and the shapes of its neighbours, so it need not follow small shifts. Their energy, E = ½ Σ qV, is -7.51 eV per atom with the Bader charges and -16.43 with the nominal ones.

## Thermal expansion and heat capacity of polymorph S82

The phonons here are calculated in the learned interatomic potential that was used for the structure search.

A harmonic crystal doesn't expand. A real one does because its frequencies change with strain, so that straining it can lower the phonons' free energy at the cost of some elastic energy. Two routes are taken. The first expands to first order about the static structure, which gives every direction. The second finds the least of the free energy over several volumes, which also gives the bulk modulus against temperature, but it keeps the static shape of the cell at each volume. Neither includes the change of frequency that the phonons' own amplitudes bring.

### Polymorph S82

The structure (P1, 50 atoms) was taken from DFT and relaxed again in the learned potential, since phonons need a structure at rest in the forces that are used. Its volume went from 13.667 to 13.945 Å³ per atom, a change of 2.0%, and the furthest that an atom moved within the cell was 0.175 Å. The conventional cell is then a = 9.146, b = 9.642 and c = 9.954 Å, with α = 64.3°, β = 62.9° and γ = 72.0°.

The force constants come from moving each of the 50 atoms of the primitive cell by ±0.02 Å along three axes, in a supercell of 2900 atoms whose shortest repeat is 36.5 Å. On a mesh of 8×6×6 wave vectors, which avoids Γ, the frequencies reach 39.36 THz and average 9.14 THz. The lowest is 0.14 THz, so none is imaginary.

The mesh's modes are spread as follows, per atom of the crystal. Each mode is divided among the elements by their shares of its kinetic energy.

| Frequency (THz) | All | C | F | Na | Si | Mn | Se | Pt | Pb |
| --- | --- | --- | --- | --- | --- | --- | --- | --- | --- |
| 0.00 to 1.31 | 0.1742 | 0.0021 | 0.0725 | 0.0054 | 0.0011 | 0.0032 | 0.0060 | 0.0224 | 0.0616 |
| 1.31 to 2.62 | 0.4119 | 0.0038 | 0.2056 | 0.0211 | 0.0041 | 0.0049 | 0.0145 | 0.0405 | 0.1174 |
| 2.62 to 3.94 | 0.3607 | 0.0018 | 0.2330 | 0.0557 | 0.0045 | 0.0070 | 0.0071 | 0.0143 | 0.0372 |
| 3.94 to 5.25 | 0.2332 | 0.0003 | 0.1137 | 0.0962 | 0.0016 | 0.0038 | 0.0016 | 0.0035 | 0.0125 |
| 5.25 to 6.56 | 0.1794 | 0.0001 | 0.1363 | 0.0378 | 0.0004 | 0.0007 | 0.0007 | 0.0011 | 0.0025 |
| 6.56 to 7.87 | 0.2583 | 0.0001 | 0.2343 | 0.0164 | 0.0003 | 0.0006 | 0.0007 | 0.0026 | 0.0034 |
| 7.87 to 9.18 | 0.2950 | 0.0000 | 0.2723 | 0.0046 | 0.0003 | 0.0014 | 0.0023 | 0.0118 | 0.0023 |
| 9.18 to 10.50 | 0.1185 | 0.0000 | 0.1026 | 0.0011 | 0.0002 | 0.0072 | 0.0054 | 0.0009 | 0.0012 |
| 10.50 to 11.81 | 0.0887 | 0.0000 | 0.0774 | 0.0004 | 0.0001 | 0.0042 | 0.0054 | 0.0001 | 0.0012 |
| 11.81 to 13.12 | 0.0800 | 0.0000 | 0.0758 | 0.0003 | 0.0001 | 0.0001 | 0.0035 | 0.0000 | 0.0001 |
| 13.12 to 14.43 | 0.0997 | 0.0000 | 0.0911 | 0.0003 | 0.0046 | 0.0002 | 0.0032 | 0.0001 | 0.0001 |
| 14.43 to 15.74 | 0.1203 | 0.0000 | 0.1095 | 0.0003 | 0.0056 | 0.0024 | 0.0022 | 0.0002 | 0.0001 |
| 15.74 to 17.06 | 0.0051 | 0.0000 | 0.0045 | 0.0000 | 0.0000 | 0.0001 | 0.0000 | 0.0006 | 0.0000 |
| 17.06 to 18.37 | 0.2356 | 0.0001 | 0.2081 | 0.0002 | 0.0002 | 0.0050 | 0.0030 | 0.0189 | 0.0001 |
| 18.37 to 19.68 | 0.1193 | 0.0048 | 0.1051 | 0.0001 | 0.0003 | 0.0059 | 0.0003 | 0.0028 | 0.0001 |
| 19.68 to 20.99 | 0.0600 | 0.0000 | 0.0456 | 0.0001 | 0.0008 | 0.0132 | 0.0001 | 0.0002 | 0.0000 |
| 20.99 to 22.30 | 0.0392 | 0.0000 | 0.0240 | 0.0001 | 0.0110 | 0.0002 | 0.0038 | 0.0001 | 0.0000 |
| 22.30 to 23.62 | 0.0208 | 0.0000 | 0.0079 | 0.0001 | 0.0126 | 0.0001 | 0.0001 | 0.0000 | 0.0000 |
| 23.62 to 24.93 | 0.0200 | 0.0000 | 0.0077 | 0.0000 | 0.0122 | 0.0001 | 0.0000 | 0.0000 | 0.0000 |
| 27.55 to 28.86 | 0.0200 | 0.0000 | 0.0200 | 0.0000 | 0.0000 | 0.0000 | 0.0000 | 0.0000 | 0.0000 |
| 36.74 to 38.05 | 0.0200 | 0.0157 | 0.0043 | 0.0000 | 0.0000 | 0.0000 | 0.0000 | 0.0000 | 0.0000 |
| 38.05 to 39.36 | 0.0400 | 0.0312 | 0.0088 | 0.0000 | 0.0000 | 0.0000 | 0.0000 | 0.0000 | 0.0000 |

#### Heat capacity and entropy

With x = hν/kT, a mode adds k·x²eˣ/(eˣ − 1)² to the heat capacity, k[x/(eˣ − 1) − ln(1 − e⁻ˣ)] to the entropy, and hν/2 + kT ln(1 − e⁻ˣ) to the free energy. These are averaged over the mesh, and given per atom. The mean square frequency is 140.61 THz², which corresponds to a Debye temperature of (h/k)·√(5⟨ν²⟩/3) = 735 K.

| T (K) | Free energy (meV) | Energy (meV) | Entropy (k) | Cv (k) | Cv (J/(g K)) |
| --- | --- | --- | --- | --- | --- |
| 0 | 56.72 | 56.72 | 0.0000 | 0.0000 | 0.0000 |
| 30 | 56.53 | 57.11 | 0.2269 | 0.4045 | 0.0775 |
| 40 | 56.27 | 57.54 | 0.3675 | 0.5785 | 0.1109 |
| 50 | 55.89 | 58.11 | 0.5137 | 0.7354 | 0.1410 |
| 75 | 54.39 | 60.06 | 0.8778 | 1.0717 | 0.2054 |
| 100 | 52.12 | 62.68 | 1.2251 | 1.3474 | 0.2583 |
| 125 | 49.13 | 65.84 | 1.5511 | 1.5756 | 0.3020 |
| 150 | 45.45 | 69.44 | 1.8557 | 1.7666 | 0.3386 |
| 200 | 36.24 | 77.73 | 2.4070 | 2.0635 | 0.3955 |
| 250 | 24.81 | 87.10 | 2.8916 | 2.2755 | 0.4362 |
| 300 | 11.41 | 97.25 | 3.3207 | 2.4282 | 0.4654 |
| 350 | −3.74 | 107.97 | 3.7038 | 2.5401 | 0.4869 |
| 400 | −20.46 | 119.10 | 4.0487 | 2.6237 | 0.5029 |
| 450 | −38.58 | 130.55 | 4.3616 | 2.6873 | 0.5151 |
| 500 | −58.00 | 142.24 | 4.6474 | 2.7367 | 0.5246 |
| 600 | −100.29 | 166.15 | 5.1530 | 2.8068 | 0.5380 |
| 700 | −146.61 | 190.54 | 5.5894 | 2.8528 | 0.5468 |
| 800 | −196.46 | 215.27 | 5.9725 | 2.8845 | 0.5529 |
| 900 | −249.43 | 240.23 | 6.3136 | 2.9071 | 0.5572 |
| 1000 | −305.18 | 265.36 | 6.6208 | 2.9237 | 0.5604 |

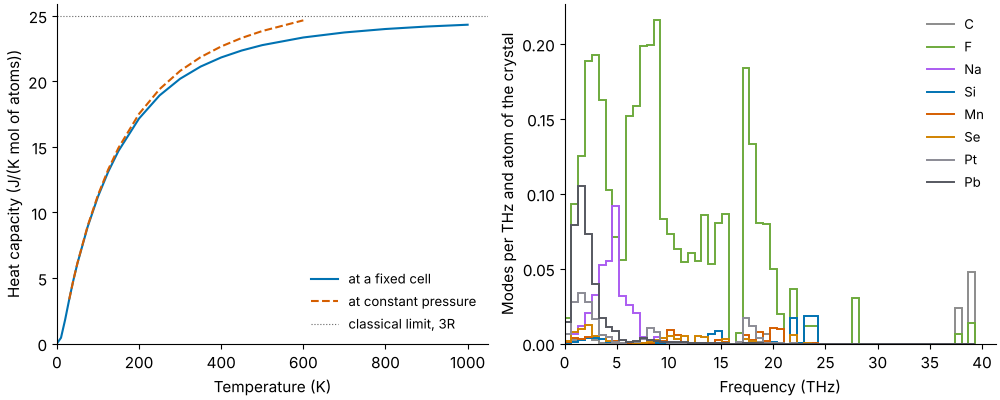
The lattice's heat capacity in S82 (left), and the density of the phonons from which it comes, divided among the elements by their shares of each mode's kinetic energy (right). The curve at constant pressure ends before the strain from warming passes 1.7% in the mean or 3% in one direction.

#### Stiffness

The cell was strained by ±0.6% in each of the six Voigt directions, with shears as engineering strains, and its atoms were relaxed each time. x, y and z are the Cartesian axes in which the conventional cell's unit vectors are a = (1.000, 0.000, 0.000), b = (0.308, 0.951, 0.000), c = (0.456, 0.308, 0.835). Stresses are in GPa, and positive in tension.

| Strain | xx | yy | zz | yz | xz | xy | Energy (meV/atom) | Largest shift (Å) |
| --- | --- | --- | --- | --- | --- | --- | --- | --- |
| +xx | 0.221 | 0.111 | 0.114 | −0.003 | 0.011 | −0.003 | 0.059 | 0.025 |
| −xx | −0.235 | −0.119 | −0.120 | 0.004 | −0.010 | 0.000 | 0.060 | 0.026 |
| +yy | 0.112 | 0.226 | 0.104 | 0.007 | −0.004 | −0.010 | 0.060 | 0.037 |
| −yy | −0.120 | −0.246 | −0.117 | −0.006 | 0.003 | 0.013 | 0.063 | 0.042 |
| +zz | 0.113 | 0.107 | 0.189 | −0.002 | 0.029 | −0.014 | 0.050 | 0.036 |
| −zz | −0.118 | −0.114 | −0.204 | 0.006 | −0.028 | 0.015 | 0.053 | 0.034 |
| +yz | −0.004 | 0.006 | −0.006 | 0.066 | −0.014 | −0.009 | 0.017 | 0.013 |
| −yz | 0.002 | −0.007 | 0.002 | −0.064 | 0.014 | 0.010 | 0.017 | 0.014 |
| +xz | 0.009 | −0.005 | 0.027 | −0.014 | 0.051 | 0.000 | 0.013 | 0.015 |
| −xz | −0.010 | 0.003 | −0.031 | 0.014 | −0.049 | −0.001 | 0.013 | 0.016 |
| +xy | −0.002 | −0.013 | −0.015 | −0.010 | 0.000 | 0.072 | 0.019 | 0.019 |
| −xy | 0.000 | 0.010 | 0.013 | 0.009 | 0.000 | −0.071 | 0.019 | 0.018 |

Each column of the stiffness is the difference between two such stresses over 0.012. So C₁₁ = (0.221 − (−0.235))/0.012 = 38.0 GPa. Making the matrix symmetric and giving it the relaxed structure's symmetry changes no entry by more than 0.2 GPa.

| C (GPa) | xx | yy | zz | yz | xz | xy |
| --- | --- | --- | --- | --- | --- | --- |
| xx | 38.0 | 19.3 | 19.4 | −0.5 | 1.7 | −0.2 |
| yy | 19.3 | 39.4 | 18.4 | 1.1 | −0.7 | −1.9 |
| zz | 19.4 | 18.4 | 32.8 | −0.7 | 4.8 | −2.4 |
| yz | −0.5 | 1.1 | −0.7 | 10.8 | −2.3 | −1.6 |
| xz | 1.7 | −0.7 | 4.8 | −2.3 | 8.4 | 0.1 |
| xy | −0.2 | −1.9 | −2.4 | −1.6 | 0.1 | 11.9 |

Its least eigenvalue is 5.9 GPa, so it resists every strain. Its inverse is the compliance S, and one over the sum of S's upper left nine entries is the static bulk modulus under even pressure, 23.8 GPa.

#### Grüneisen parameters

The force constants were calculated again in each of the twelve strained cells. A mode with eigenvector e and angular frequency ω then has γᵢ = −⟨e|∂D/∂εᵢ|e⟩/(2ω²) = −∂ln ω/∂εᵢ, where D is the dynamical matrix, and its volume parameter is the mean of γ along x, y and z. The optical modes at Γ are these. Modes within 0.005 THz share their mean. No separate long-range electric term is added to the phonons, so the splitting of longitudinal from transverse optical modes is missing at Γ and rough near it.

| Mode | THz | Mostly | γ xx | γ yy | γ zz | γ volume |
| --- | --- | --- | --- | --- | --- | --- |
| 4 | 0.83 | F 77% | 5.39 | −2.54 | 8.43 | 3.76 |
| 5 | 1.07 | F 41% | 1.72 | −0.36 | −0.32 | 0.34 |
| 6 | 1.13 | Pb 53% | 1.45 | −0.02 | −2.39 | −0.32 |
| 7 | 1.21 | F 42% | 2.09 | 2.33 | 1.90 | 2.11 |
| 8 | 1.24 | Pb 47% | 2.10 | 2.00 | −0.33 | 1.26 |
| 9 | 1.29 | F 47% | 0.08 | 3.70 | 2.05 | 1.94 |
| 10 | 1.34 | Pb 42% | 1.43 | 0.85 | 0.92 | 1.07 |
| 11 | 1.43 | F 51% | 2.05 | 0.62 | 1.93 | 1.53 |
| 12 | 1.51 | Pb 56% | 2.11 | 0.90 | 1.53 | 1.51 |
| 13 | 1.57 | F 44% | 1.33 | 2.03 | 1.68 | 1.68 |
| 14 | 1.60 | F 46% | 1.73 | 0.36 | 0.65 | 0.91 |
| 15 | 1.70 | Pb 52% | 1.05 | 2.15 | 1.44 | 1.55 |
| 16 | 1.78 | F 43% | 0.78 | 2.41 | 0.04 | 1.07 |
| 17 | 1.80 | F 54% | 2.20 | 0.55 | 1.14 | 1.30 |
| 18 | 1.89 | Pb 43% | 1.24 | 1.79 | 2.55 | 1.86 |
| 19 | 1.96 | F 53% | 4.38 | 1.02 | 1.92 | 2.44 |
| 20 | 2.01 | F 52% | 2.02 | 1.12 | 1.30 | 1.48 |
| 21 | 2.07 | F 49% | 1.41 | 2.60 | 1.39 | 1.80 |
| 22 | 2.16 | F 55% | 1.35 | 1.71 | 1.51 | 1.52 |
| 23 | 2.22 | F 56% | 0.46 | 1.67 | 1.85 | 1.32 |
| 24 | 2.25 | F 65% | 1.88 | 3.83 | 1.56 | 2.42 |
| 25 | 2.35 | F 53% | 2.06 | 1.80 | 1.35 | 1.74 |
| 26 | 2.39 | F 61% | 2.66 | 2.79 | 2.24 | 2.56 |
| 27 | 2.43 | F 53% | 1.07 | 2.08 | 1.33 | 1.49 |
| 28 | 2.47 | F 64% | 0.80 | 1.65 | 1.08 | 1.18 |
| 29 | 2.57 | F 64% | 0.87 | 1.22 | 0.74 | 0.94 |
| 30 | 2.69 | F 66% | 2.33 | 2.22 | 1.65 | 2.07 |
| 31 | 2.72 | F 66% | 2.11 | 2.62 | 1.38 | 2.04 |
| 32 | 2.74 | F 74% | 0.94 | 3.68 | 2.02 | 2.21 |
| 33 | 2.83 | F 61% | 1.96 | 1.97 | 1.66 | 1.86 |
| 34 | 2.91 | F 54% | 1.70 | 1.45 | 1.93 | 1.69 |
| 35 | 2.96 | F 63% | 1.13 | 1.71 | 1.72 | 1.52 |
| 36 | 3.01 | F 50% | 2.97 | 2.52 | 1.51 | 2.33 |
| 37 | 3.06 | F 74% | 0.93 | 1.91 | 0.93 | 1.26 |
| 38 | 3.12 | F 75% | 1.83 | 2.11 | 1.99 | 1.98 |
| 39 | 3.17 | F 63% | 1.65 | 1.51 | 2.21 | 1.79 |
| 40 | 3.32 | F 66% | 1.11 | 1.27 | 1.13 | 1.17 |
| 41 | 3.40 | F 69% | 2.10 | 2.73 | 1.56 | 2.13 |
| 42 | 3.49 | F 58% | 2.55 | 1.39 | 1.41 | 1.78 |
| 43 | 3.50 | F 70% | 1.38 | 0.79 | 1.59 | 1.25 |
| 44 | 3.61 | F 52% | 2.97 | 2.29 | 0.80 | 2.02 |
| 45 | 3.71 | F 68% | 2.21 | 2.15 | 1.82 | 2.06 |
| 46 | 3.84 | F 48% | 1.51 | 2.47 | 1.31 | 1.76 |
| 47 | 3.90 | F 71% | 1.57 | 2.45 | 1.32 | 1.78 |
| 48 | 3.92 | F 74% | 1.45 | 2.34 | 0.91 | 1.56 |
| 49 | 4.08 | F 61% | 1.39 | 2.20 | 1.00 | 1.53 |
| 50 | 4.14 | F 69% | 1.22 | 1.72 | 0.57 | 1.17 |
| 51 | 4.25 | F 52% | 2.58 | 2.44 | 1.64 | 2.22 |
| 52 | 4.33 | F 48% | 1.04 | 1.76 | 2.89 | 1.90 |
| 53 | 4.46 | F 57% | 1.83 | 1.69 | 1.79 | 1.77 |
| 54 | 4.57 | F 50% | 2.43 | 2.17 | 1.46 | 2.02 |
| 55 | 4.69 | Na 69% | 1.39 | 2.15 | 1.16 | 1.57 |
| 56 | 4.75 | F 64% | 1.11 | 0.92 | 0.80 | 0.94 |
| 57 | 4.91 | F 50% | 1.01 | 0.74 | 1.17 | 0.97 |
| 58 | 4.97 | Na 73% | 2.75 | 0.84 | 1.36 | 1.65 |
| 59 | 5.05 | Na 62% | 0.97 | 2.62 | 0.30 | 1.30 |
| 60 | 5.40 | Na 49% | 1.04 | 1.34 | 1.18 | 1.19 |
| 61 | 5.54 | F 75% | 0.87 | 1.02 | 0.57 | 0.82 |
| 62 | 5.63 | F 59% | 1.47 | 1.61 | 0.93 | 1.34 |
| 63 | 6.00 | F 67% | 0.83 | 0.83 | 0.71 | 0.79 |
| 64 | 6.10 | F 85% | 0.65 | 0.60 | 0.44 | 0.56 |
| 65 | 6.22 | F 62% | 0.67 | 1.08 | 1.03 | 0.93 |
| 66 | 6.25 | F 96% | 0.24 | 0.13 | 0.04 | 0.14 |
| 67 | 6.40 | F 97% | 0.65 | 0.47 | 0.27 | 0.46 |
| 68 | 6.51 | F 93% | 0.64 | 0.65 | 0.42 | 0.57 |
| 69 | 6.66 | F 94% | 0.68 | 0.34 | 0.39 | 0.47 |
| 70 | 6.70 | F 89% | 0.12 | 0.34 | 0.47 | 0.31 |
| 71 | 6.81 | F 94% | 0.29 | 0.63 | 0.13 | 0.35 |
| 72 | 6.92 | F 86% | 0.73 | 0.76 | 0.77 | 0.75 |
| 73 | 7.02 | F 75% | 0.57 | 0.92 | 0.69 | 0.72 |
| 74 | 7.11 | F 81% | 0.52 | 1.05 | 0.74 | 0.77 |
| 75 | 7.29 | F 88% | 0.76 | 0.31 | 0.61 | 0.56 |
| 76 | 7.36 | F 95% | 0.31 | 0.35 | 0.56 | 0.41 |
| 77 | 7.52 | F 94% | 0.47 | 0.75 | 0.59 | 0.60 |
| 78 | 7.57 | F 96% | 0.45 | 0.32 | 0.22 | 0.33 |
| 79 | 7.65 | F 94% | 0.50 | 0.74 | 0.77 | 0.67 |
| 80 | 7.71 | F 96% | 0.36 | 0.47 | 0.47 | 0.44 |
| 81 | 7.81 | F 98% | 0.50 | 0.49 | 0.40 | 0.47 |
| 82 | 8.00 | F 91% | 0.17 | 0.49 | 0.31 | 0.32 |
| 83 | 8.03 | F 96% | 0.43 | 0.48 | 0.35 | 0.42 |
| 84 | 8.11 | F 92% | 0.27 | 0.44 | 0.09 | 0.26 |
| 85 | 8.13 | F 93% | 0.82 | 0.59 | 0.59 | 0.67 |
| 86 | 8.28 | F 94% | 0.54 | 0.74 | 0.54 | 0.61 |
| 87 | 8.35 | F 91% | 0.66 | 0.44 | 0.80 | 0.63 |
| 88 | 8.40 | F 89% | 0.71 | 0.48 | 0.36 | 0.51 |
| 89 | 8.60 | F 93% | 0.01 | 0.34 | 0.46 | 0.27 |
| 90 | 8.67 | F 96% | 0.46 | 0.51 | 0.51 | 0.49 |
| 91 | 8.71 | F 90% | 0.35 | 0.41 | 0.22 | 0.33 |
| 92 | 8.77 | F 95% | 0.49 | 0.34 | 0.30 | 0.38 |
| 93 | 8.87 | F 89% | 0.39 | 0.14 | 0.57 | 0.37 |
| 94 | 9.01 | F 89% | 0.49 | 0.64 | 0.45 | 0.52 |
| 95 | 9.07 | F 92% | 0.52 | 0.59 | 0.73 | 0.61 |
| 96 | 9.11 | F 91% | 0.71 | 0.46 | 0.50 | 0.56 |
| 97 | 9.32 | F 96% | 0.42 | 0.34 | 0.26 | 0.34 |
| 98 | 9.51 | F 91% | 0.46 | 0.37 | 0.34 | 0.39 |
| 99 | 9.56 | F 85% | 0.51 | 0.57 | 0.48 | 0.52 |
| 100 | 10.04 | F 83% | 0.17 | 0.20 | 0.55 | 0.31 |
| 101 | 10.15 | F 80% | 0.49 | 0.68 | 0.41 | 0.53 |
| 102 | 10.34 | F 84% | 0.67 | 0.88 | 0.16 | 0.57 |
| 103 | 10.48 | F 86% | 0.50 | 0.32 | 0.57 | 0.46 |
| 104 | 10.98 | F 84% | 0.53 | 0.39 | 1.02 | 0.65 |
| 105 | 11.49 | F 86% | 0.36 | 0.27 | 0.38 | 0.34 |
| 106 | 11.66 | F 96% | 0.67 | 0.38 | 0.38 | 0.48 |
| 107 | 12.07 | F 99% | 0.09 | 0.37 | 0.24 | 0.23 |
| 108 | 12.23 | F 99% | 0.26 | 0.25 | 0.25 | 0.25 |
| 109 | 12.53 | F 77% | 0.09 | 0.08 | 0.15 | 0.11 |
| 110 | 12.74 | F 99% | 0.28 | 0.29 | 0.10 | 0.22 |
| 111 | 13.25 | F 99% | 0.07 | 0.08 | 0.05 | 0.07 |
| 112 | 13.38 | F 92% | 0.02 | −0.02 | −0.06 | −0.02 |
| 113 | 13.46 | F 93% | 0.13 | 0.05 | 0.06 | 0.08 |
| 114 | 14.01 | F 93% | −0.04 | 0.47 | 0.53 | 0.32 |
| 115 | 14.37 | F 82% | −0.07 | 0.23 | 0.02 | 0.06 |
| 116 | 14.79 | F 88% | 0.41 | 0.86 | 0.19 | 0.49 |
| 117 | 14.87 | F 89% | 0.28 | 0.42 | 0.23 | 0.31 |
| 118 | 14.97 | F 84% | 0.26 | 0.15 | −0.01 | 0.13 |
| 119 | 15.25 | F 95% | 0.22 | 0.29 | 0.18 | 0.23 |
| 120 | 15.38 | F 96% | 0.23 | 0.28 | 0.26 | 0.26 |
| 121 | 15.61 | F 93% | 0.41 | 0.28 | 0.59 | 0.42 |
| 122 | 17.05 | F 87% | 0.48 | −0.02 | −0.07 | 0.13 |
| 123 | 17.14 | F 86% | 0.34 | 0.17 | 0.13 | 0.21 |
| 124 | 17.29 | F 85% | 0.09 | 0.15 | 0.12 | 0.12 |
| 125 | 17.32 | F 86% | 0.07 | 0.16 | 0.26 | 0.16 |
| 126 | 17.44 | F 85% | 0.26 | 0.24 | 0.21 | 0.24 |
| 127 | 17.59 | F 88% | −0.17 | −0.39 | 0.17 | −0.13 |
| 128 | 17.64 | F 87% | 0.10 | 0.15 | 0.19 | 0.15 |
| 129 | 17.66 | F 89% | 0.32 | 0.25 | 0.32 | 0.30 |
| 130 | 17.70 | F 91% | 0.04 | 0.07 | 0.15 | 0.09 |
| 131 | 17.85 | F 92% | 0.10 | 0.14 | 0.14 | 0.12 |
| 132 | 18.13 | F 91% | 0.15 | 0.17 | 0.09 | 0.14 |
| 133 | 18.25 | F 88% | 0.17 | 0.16 | 0.11 | 0.14 |
| 134 | 18.36 | F 93% | 0.19 | 0.21 | 0.08 | 0.16 |
| 135 | 18.50 | F 94% | 0.35 | 0.12 | 0.14 | 0.20 |
| 136 | 18.60 | F 70% | 0.07 | 0.12 | 0.22 | 0.14 |
| 137 | 19.02 | F 92% | 0.05 | 0.07 | 0.02 | 0.04 |
| 138 | 19.12 | F 92% | 0.07 | 0.07 | 0.04 | 0.06 |
| 139 | 19.24 | F 92% | 0.05 | 0.01 | 0.10 | 0.05 |
| 140 | 19.90 | F 68% | 0.23 | 0.36 | 0.28 | 0.29 |
| 141 | 20.07 | F 95% | 0.16 | 0.29 | 0.16 | 0.20 |
| 142 | 20.60 | F 67% | 0.32 | 0.18 | 0.38 | 0.29 |
| 143 | 21.90 | Si 53% | 0.06 | −0.11 | −0.22 | −0.09 |
| 144 | 21.97 | F 77% | −0.19 | −0.09 | −0.05 | −0.11 |
| 145 | 23.07 | Si 61% | 0.31 | 0.07 | 0.07 | 0.15 |
| 146 | 23.70 | Si 61% | 0.24 | 0.37 | 0.11 | 0.24 |
| 147 | 27.67 | F 100% | 0.06 | 0.02 | 0.05 | 0.05 |
| 148 | 37.58 | C 79% | 0.04 | 0.15 | 0.02 | 0.07 |
| 149 | 38.85 | C 78% | −0.04 | −0.03 | 0.07 | 0.00 |
| 150 | 39.16 | C 78% | 0.06 | −0.07 | −0.07 | −0.02 |

Over the whole mesh, with the branches numbered by frequency at each wave vector:

| Branch | Range (THz) | Mean γ | Its standard deviation | Heat capacity at 300 K (k) | Mostly |
| --- | --- | --- | --- | --- | --- |
| 1 | 0.14 to 0.70 | 2.23 | 2.00 | 0.999 | F 43% |
| 2 | 0.18 to 0.80 | 1.92 | 1.12 | 0.999 | F 38% |
| 3 | 0.27 to 0.87 | 1.81 | 1.17 | 0.999 | F 47% |
| 4 | 0.77 to 0.95 | 1.58 | 1.30 | 0.998 | F 47% |
| 5 | 0.91 to 1.07 | 1.32 | 1.21 | 0.998 | F 42% |
| 6 | 0.99 to 1.17 | 1.29 | 0.73 | 0.998 | Pb 40% |
| 7 | 1.09 to 1.23 | 1.61 | 0.66 | 0.997 | F 41% |
| 8 | 1.18 to 1.29 | 1.43 | 0.64 | 0.997 | F 40% |
| 9 | 1.26 to 1.37 | 1.53 | 0.60 | 0.996 | Pb 43% |
| 10 | 1.32 to 1.43 | 1.66 | 0.43 | 0.996 | Pb 44% |
| 11 | 1.35 to 1.51 | 1.46 | 0.42 | 0.996 | Pb 43% |
| 12 | 1.41 to 1.56 | 1.39 | 0.43 | 0.995 | Pb 40% |
| 13 | 1.49 to 1.61 | 1.53 | 0.43 | 0.995 | Pb 42% |
| 14 | 1.57 to 1.69 | 1.51 | 0.37 | 0.994 | F 47% |
| 15 | 1.66 to 1.77 | 1.54 | 0.32 | 0.994 | F 45% |
| 16 | 1.72 to 1.84 | 1.49 | 0.31 | 0.993 | F 46% |
| 17 | 1.79 to 1.90 | 1.48 | 0.35 | 0.993 | F 48% |
| 18 | 1.87 to 1.95 | 1.49 | 0.31 | 0.992 | F 47% |
| 19 | 1.92 to 2.02 | 1.55 | 0.37 | 0.992 | F 51% |
| 20 | 1.98 to 2.07 | 1.68 | 0.36 | 0.991 | F 53% |
| 21 | 2.04 to 2.14 | 1.71 | 0.35 | 0.991 | F 54% |
| 22 | 2.09 to 2.21 | 1.75 | 0.39 | 0.990 | F 57% |
| 23 | 2.17 to 2.24 | 1.77 | 0.34 | 0.990 | F 56% |
| 24 | 2.21 to 2.30 | 1.83 | 0.39 | 0.989 | F 57% |
| 25 | 2.25 to 2.36 | 1.74 | 0.33 | 0.989 | F 56% |
| 26 | 2.33 to 2.41 | 1.78 | 0.36 | 0.988 | F 55% |
| 27 | 2.38 to 2.50 | 1.71 | 0.31 | 0.988 | F 55% |
| 28 | 2.43 to 2.55 | 1.67 | 0.33 | 0.987 | F 61% |
| 29 | 2.50 to 2.62 | 1.64 | 0.27 | 0.986 | F 61% |
| 30 | 2.56 to 2.69 | 1.72 | 0.26 | 0.985 | F 62% |
| 31 | 2.64 to 2.76 | 1.82 | 0.27 | 0.985 | F 65% |
| 32 | 2.72 to 2.83 | 1.76 | 0.26 | 0.984 | F 60% |
| 33 | 2.78 to 2.90 | 1.77 | 0.25 | 0.983 | F 60% |
| 34 | 2.84 to 2.96 | 1.85 | 0.28 | 0.982 | F 62% |
| 35 | 2.91 to 3.01 | 1.87 | 0.31 | 0.981 | F 64% |
| 36 | 2.99 to 3.10 | 1.94 | 0.30 | 0.980 | F 67% |
| 37 | 3.06 to 3.17 | 1.92 | 0.31 | 0.980 | F 69% |
| 38 | 3.11 to 3.23 | 1.90 | 0.44 | 0.979 | F 70% |
| 39 | 3.17 to 3.28 | 1.72 | 0.27 | 0.978 | F 68% |
| 40 | 3.27 to 3.38 | 1.59 | 0.24 | 0.977 | F 66% |
| 41 | 3.31 to 3.43 | 1.44 | 0.26 | 0.976 | F 60% |
| 42 | 3.42 to 3.55 | 1.65 | 0.20 | 0.975 | F 66% |
| 43 | 3.50 to 3.61 | 1.77 | 0.26 | 0.973 | F 68% |
| 44 | 3.58 to 3.69 | 1.71 | 0.32 | 0.972 | F 67% |
| 45 | 3.67 to 3.76 | 1.83 | 0.22 | 0.971 | F 63% |
| 46 | 3.75 to 3.86 | 1.75 | 0.20 | 0.970 | F 59% |
| 47 | 3.79 to 3.91 | 1.80 | 0.18 | 0.969 | F 64% |
| 48 | 3.88 to 4.04 | 1.70 | 0.15 | 0.967 | F 66% |
| 49 | 3.97 to 4.12 | 1.52 | 0.17 | 0.966 | F 63% |
| 50 | 4.07 to 4.22 | 1.58 | 0.20 | 0.964 | F 57% |
| 51 | 4.20 to 4.35 | 1.86 | 0.17 | 0.962 | F 56% |
| 52 | 4.31 to 4.48 | 1.93 | 0.16 | 0.959 | F 58% |
| 53 | 4.45 to 4.57 | 1.81 | 0.17 | 0.958 | F 47% |
| 54 | 4.54 to 4.65 | 1.77 | 0.16 | 0.956 | F 52% |
| 55 | 4.70 to 4.81 | 1.26 | 0.12 | 0.953 | Na 52% |
| 56 | 4.78 to 4.90 | 1.05 | 0.19 | 0.951 | F 53% |
| 57 | 4.89 to 5.00 | 1.34 | 0.14 | 0.950 | Na 59% |
| 58 | 4.97 to 5.14 | 1.32 | 0.09 | 0.947 | Na 63% |
| 59 | 5.06 to 5.23 | 1.30 | 0.11 | 0.945 | Na 57% |
| 60 | 5.36 to 5.49 | 0.97 | 0.09 | 0.940 | F 51% |
| 61 | 5.49 to 5.62 | 1.01 | 0.13 | 0.937 | F 66% |
| 62 | 5.60 to 5.83 | 1.21 | 0.17 | 0.933 | F 66% |
| 63 | 5.97 to 6.09 | 0.78 | 0.11 | 0.926 | F 76% |
| 64 | 6.05 to 6.15 | 0.63 | 0.14 | 0.924 | F 80% |
| 65 | 6.14 to 6.27 | 0.70 | 0.14 | 0.922 | F 72% |
| 66 | 6.26 to 6.34 | 0.37 | 0.07 | 0.919 | F 92% |
| 67 | 6.36 to 6.49 | 0.40 | 0.06 | 0.916 | F 92% |
| 68 | 6.48 to 6.56 | 0.50 | 0.12 | 0.914 | F 91% |
| 69 | 6.55 to 6.68 | 0.50 | 0.05 | 0.912 | F 92% |
| 70 | 6.66 to 6.74 | 0.39 | 0.07 | 0.909 | F 89% |
| 71 | 6.82 to 6.90 | 0.50 | 0.15 | 0.906 | F 92% |
| 72 | 6.88 to 6.99 | 0.71 | 0.11 | 0.904 | F 85% |
| 73 | 6.93 to 7.06 | 0.61 | 0.07 | 0.902 | F 87% |
| 74 | 7.07 to 7.20 | 0.66 | 0.08 | 0.898 | F 73% |
| 75 | 7.23 to 7.35 | 0.57 | 0.03 | 0.894 | F 90% |
| 76 | 7.31 to 7.41 | 0.41 | 0.04 | 0.892 | F 95% |
| 77 | 7.48 to 7.55 | 0.51 | 0.06 | 0.888 | F 94% |
| 78 | 7.52 to 7.63 | 0.49 | 0.07 | 0.886 | F 96% |
| 79 | 7.63 to 7.73 | 0.43 | 0.09 | 0.883 | F 95% |
| 80 | 7.71 to 7.81 | 0.54 | 0.07 | 0.881 | F 95% |
| 81 | 7.81 to 7.89 | 0.58 | 0.03 | 0.878 | F 97% |
| 82 | 7.94 to 8.02 | 0.39 | 0.06 | 0.875 | F 94% |
| 83 | 8.02 to 8.09 | 0.44 | 0.07 | 0.872 | F 94% |
| 84 | 8.09 to 8.18 | 0.52 | 0.10 | 0.870 | F 92% |
| 85 | 8.14 to 8.28 | 0.42 | 0.07 | 0.868 | F 91% |
| 86 | 8.28 to 8.35 | 0.54 | 0.09 | 0.865 | F 94% |
| 87 | 8.34 to 8.45 | 0.62 | 0.07 | 0.863 | F 92% |
| 88 | 8.42 to 8.54 | 0.47 | 0.04 | 0.860 | F 90% |
| 89 | 8.56 to 8.66 | 0.34 | 0.05 | 0.856 | F 95% |
| 90 | 8.64 to 8.72 | 0.36 | 0.05 | 0.854 | F 93% |
| 91 | 8.68 to 8.84 | 0.39 | 0.06 | 0.852 | F 92% |
| 92 | 8.77 to 8.92 | 0.41 | 0.06 | 0.849 | F 91% |
| 93 | 8.84 to 8.97 | 0.39 | 0.06 | 0.847 | F 91% |
| 94 | 8.95 to 9.05 | 0.44 | 0.09 | 0.844 | F 92% |
| 95 | 8.99 to 9.09 | 0.44 | 0.09 | 0.842 | F 92% |
| 96 | 9.09 to 9.26 | 0.52 | 0.08 | 0.839 | F 90% |
| 97 | 9.25 to 9.41 | 0.37 | 0.06 | 0.834 | F 94% |
| 98 | 9.49 to 9.58 | 0.51 | 0.09 | 0.827 | F 91% |
| 99 | 9.58 to 9.97 | 0.53 | 0.10 | 0.818 | F 85% |
| 100 | 10.01 to 10.12 | 0.43 | 0.14 | 0.810 | F 82% |
| 101 | 10.08 to 10.24 | 0.40 | 0.13 | 0.806 | F 81% |
| 102 | 10.35 to 10.66 | 0.58 | 0.11 | 0.795 | F 85% |
| 103 | 10.48 to 10.73 | 0.53 | 0.07 | 0.790 | F 86% |
| 104 | 10.75 to 11.02 | 0.69 | 0.06 | 0.780 | F 84% |
| 105 | 11.47 to 11.55 | 0.36 | 0.01 | 0.759 | F 87% |
| 106 | 11.60 to 11.78 | 0.36 | 0.07 | 0.754 | F 92% |
| 107 | 12.05 to 12.09 | 0.23 | 0.01 | 0.740 | F 99% |
| 108 | 12.23 to 12.24 | 0.25 | 0.00 | 0.734 | F 99% |
| 109 | 12.53 to 12.65 | 0.19 | 0.03 | 0.721 | F 82% |
| 110 | 12.74 to 12.77 | 0.23 | 0.01 | 0.715 | F 100% |
| 111 | 13.24 to 13.26 | 0.08 | 0.01 | 0.697 | F 99% |
| 112 | 13.36 to 13.43 | 0.06 | 0.06 | 0.691 | F 96% |
| 113 | 13.45 to 13.79 | 0.00 | 0.09 | 0.687 | F 87% |
| 114 | 14.02 to 14.16 | 0.29 | 0.03 | 0.666 | F 92% |
| 115 | 14.37 to 14.44 | 0.06 | 0.01 | 0.654 | F 83% |
| 116 | 14.79 to 14.85 | 0.46 | 0.04 | 0.639 | F 89% |
| 117 | 14.86 to 14.91 | 0.31 | 0.04 | 0.636 | F 89% |
| 118 | 14.96 to 15.03 | 0.15 | 0.03 | 0.633 | F 85% |
| 119 | 15.23 to 15.31 | 0.25 | 0.01 | 0.622 | F 96% |
| 120 | 15.37 to 15.47 | 0.23 | 0.02 | 0.617 | F 92% |
| 121 | 15.57 to 15.71 | 0.43 | 0.01 | 0.609 | F 95% |
| 122 | 17.04 to 17.10 | 0.14 | 0.02 | 0.556 | F 88% |
| 123 | 17.09 to 17.20 | 0.15 | 0.04 | 0.554 | F 87% |
| 124 | 17.21 to 17.32 | 0.23 | 0.06 | 0.549 | F 84% |
| 125 | 17.33 to 17.42 | 0.21 | 0.04 | 0.545 | F 85% |
| 126 | 17.40 to 17.52 | 0.17 | 0.06 | 0.542 | F 89% |
| 127 | 17.51 to 17.61 | 0.10 | 0.08 | 0.538 | F 92% |
| 128 | 17.57 to 17.72 | 0.04 | 0.08 | 0.536 | F 90% |
| 129 | 17.66 to 17.79 | 0.13 | 0.07 | 0.532 | F 89% |
| 130 | 17.71 to 17.89 | 0.11 | 0.06 | 0.529 | F 89% |
| 131 | 17.84 to 18.03 | 0.13 | 0.06 | 0.525 | F 88% |
| 132 | 18.11 to 18.21 | 0.14 | 0.02 | 0.518 | F 91% |
| 133 | 18.21 to 18.35 | 0.13 | 0.01 | 0.514 | F 89% |
| 134 | 18.36 to 18.45 | 0.15 | 0.01 | 0.508 | F 92% |
| 135 | 18.50 to 18.56 | 0.21 | 0.01 | 0.504 | F 94% |
| 136 | 18.62 to 19.02 | 0.13 | 0.03 | 0.493 | F 71% |
| 137 | 19.02 to 19.12 | 0.05 | 0.02 | 0.486 | F 90% |
| 138 | 19.12 to 19.23 | 0.06 | 0.01 | 0.483 | F 90% |
| 139 | 19.24 to 19.26 | 0.06 | 0.00 | 0.479 | F 92% |
| 140 | 19.87 to 20.05 | 0.27 | 0.02 | 0.455 | F 71% |
| 141 | 20.07 to 20.21 | 0.21 | 0.01 | 0.450 | F 92% |
| 142 | 20.59 to 20.82 | 0.29 | 0.01 | 0.431 | F 66% |
| 143 | 21.90 to 22.00 | −0.10 | 0.01 | 0.391 | F 68% |
| 144 | 21.98 to 22.38 | −0.08 | 0.02 | 0.386 | F 54% |
| 145 | 23.07 to 23.41 | 0.15 | 0.00 | 0.354 | Si 61% |
| 146 | 23.71 to 24.07 | 0.24 | 0.01 | 0.335 | Si 61% |
| 147 | 27.67 to 27.67 | 0.05 | 0.00 | 0.240 | F 100% |
| 148 | 37.59 to 37.82 | 0.07 | 0.00 | 0.088 | C 79% |
| 149 | 38.86 to 39.08 | 0.00 | 0.00 | 0.077 | C 78% |
| 150 | 39.17 to 39.36 | −0.02 | 0.00 | 0.074 | C 78% |

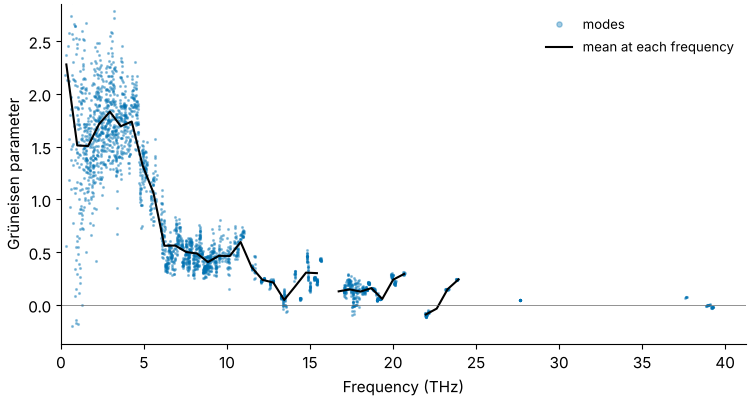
The volume Grüneisen parameters of 2,500 modes of S82 picked at random from the mesh, of which 23 lie outside the plot. A positive one softens as the crystal swells. Modes with a negative one hold 1.9% of the heat capacity at 300 K.

#### Expansion to first order

Warming at a fixed cell builds up a thermal pressure, positive in compression, whose slope with temperature is Σ c·γᵢ/V over the modes, where c is a mode's heat capacity. Letting the cell yield turns that into α = S·Σ c·γ/V. At 300 K, Cv = 2.4282 k per atom and V = 13.945 Å³ per atom, so Cv/V = 2.4041 MPa/K.

| Direction | γ, weighted by heat capacity | Thermal pressure's slope (MPa/K) | α (10⁻⁶/K) |
| --- | --- | --- | --- |
| xx | 1.039 | 2.498 | 34.45 |
| yy | 1.066 | 2.562 | 39.51 |
| zz | 0.889 | 2.137 | 20.59 |
| yz | −0.009 | −0.021 | 3.74 |
| xz | 0.125 | 0.300 | 21.29 |
| xy | 0.012 | 0.028 | 13.91 |

The first three add up to a volume coefficient of 94.5×10⁻⁶/K, and the shears are engineering strains. The tensor's principal values are 14.7, 32.9, 46.9×10⁻⁶/K. Zero-point motion alone swells the static cell by 1.09% in volume. The heat capacity at constant pressure adds T·V·α·C·α, which is 0.0721 k per atom at 300 K.

| T (K) | γ = αBV/Cv | α along a (10⁻⁶/K) | along b | along c | α volume | Volume over the static one (%) | Cp (J/(K mol of atoms)) |
| --- | --- | --- | --- | --- | --- | --- | --- |
| 30 | 1.515 | 11.36 | 12.27 | 12.17 | 25.51 | 1.120 | 3.369 |
| 40 | 1.510 | 15.13 | 18.02 | 16.38 | 36.37 | 1.151 | 4.824 |
| 50 | 1.485 | 18.26 | 22.60 | 19.65 | 45.47 | 1.193 | 6.140 |
| 75 | 1.381 | 23.79 | 30.16 | 25.17 | 61.63 | 1.328 | 8.978 |
| 100 | 1.278 | 27.15 | 34.48 | 28.56 | 71.71 | 1.496 | 11.322 |
| 125 | 1.195 | 29.32 | 37.17 | 30.82 | 78.38 | 1.684 | 13.276 |
| 150 | 1.129 | 30.80 | 38.97 | 32.39 | 83.03 | 1.886 | 14.924 |
| 200 | 1.035 | 32.66 | 41.14 | 34.40 | 88.92 | 2.317 | 17.513 |
| 250 | 0.975 | 33.75 | 42.36 | 35.57 | 92.37 | 2.771 | 19.398 |
| 300 | 0.935 | 34.44 | 43.10 | 36.30 | 94.55 | 3.239 | 20.789 |
| 350 | 0.908 | 34.91 | 43.60 | 36.78 | 96.00 | 3.715 | 21.839 |
| 400 | 0.888 | 35.24 | 43.93 | 37.12 | 97.01 | 4.198 | 22.653 |
| 450 | 0.873 | 35.48 | 44.18 | 37.35 | 97.74 | 4.685 | 23.300 |
| 500 | 0.862 | 35.66 | 44.35 | 37.53 | 98.28 | 5.175 | 23.828 |
| 600 | 0.847 | 35.90 | 44.59 | 37.76 | 99.02 | 6.162 | 24.644 |

Under 30 K the mesh is too coarse for the few modes that count. By 700 K the strain from warming has passed 1.7% in the mean or 3% in one direction, and a theory of first order gives no value.

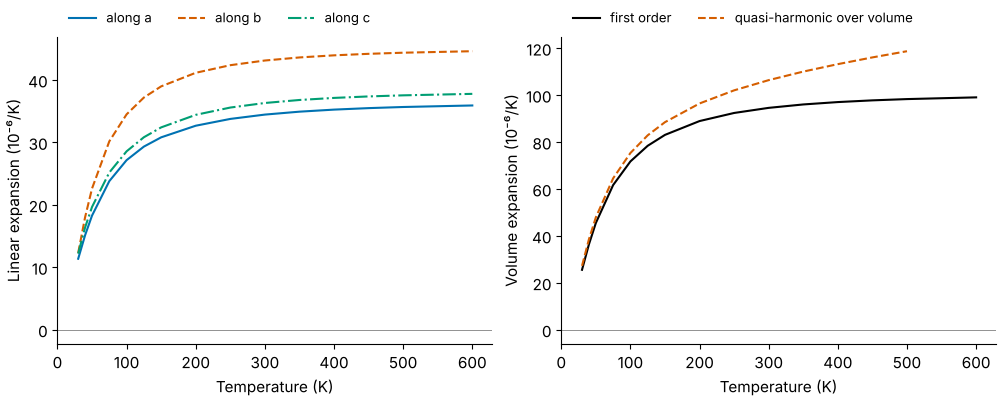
The coefficients of thermal expansion of S82, along the conventional cell's axes to first order (left) and of its volume (right). The first-order curves end before the strain from warming passes 1.7% in the mean or 3% in one direction. The quasi-harmonic curve ends where its least free energy leaves the volumes in the fit, or at 1,000 K.

#### The quasi-harmonic approximation over volume

At each of these volumes the cell's shape and the atoms were relaxed in the static potential, and the phonons were calculated again. Energies are in meV per atom, the static one being measured from the static minimum.

| Change (%) | Volume (Å³/atom) | Static energy | Static pressure (GPa) | Lowest mode (THz) | Mean (THz) | Phonons' free energy at 0 K | 300 K | 600 K | 900 K | In the fit |
| --- | --- | --- | --- | --- | --- | --- | --- | --- | --- | --- |
| −3.5 | 13.457 | 1.40 | 0.969 | 0.14 | 9.282 | 57.58 | 13.73 | −95.90 | −242.92 | yes |
| −2.0 | 13.666 | 0.44 | 0.516 | 0.15 | 9.219 | 57.19 | 12.70 | −97.85 | −245.81 | yes |
| −1.0 | 13.806 | 0.11 | 0.249 | 0.14 | 9.180 | 56.95 | 12.06 | −99.05 | −247.59 | yes |
| 0.0 | 13.945 | 0.00 | 0.000 | 0.13 | 9.143 | 56.72 | 11.41 | −100.29 | −249.43 | yes |
| 1.0 | 14.085 | 0.10 | −0.226 | 0.12 | 9.106 | 56.49 | 10.69 | −101.66 | −251.47 | yes |
| 2.0 | 14.224 | 0.39 | −0.428 | 0.10 | 9.073 | 56.28 | 10.02 | −102.93 | −253.35 | yes |
| 3.5 | 14.433 | 1.12 | −0.689 | 0.09 | 9.029 | 56.01 | 9.11 | −104.68 | −255.96 | yes |
| 5.0 | 14.642 | 2.16 | −0.888 | 0.10 | 8.992 | 55.78 | 8.27 | −106.29 | −258.36 | yes |
| 7.0 | 14.921 | 3.90 | −1.105 | 0.09 | 8.950 | 55.52 | 7.31 | −108.16 | −261.14 | yes |
| 9.5 | 15.270 | 6.53 | −1.278 | 0.11i | 8.907 | 55.25 | 5.93 | −110.83 | −265.11 | no |

Modes that are imaginary or under 0.1 THz are left out of the sums, and take their entropy with them. So the fit uses the longest run of volumes round the static one in which a real lowest mode keeps a third of its frequency, the share that is left out changes by under 0.05%, the cell relaxed, and the results lie on smooth curves.

The static energy is fitted by a third-order Birch–Murnaghan curve, which gives the calculated pressures within 0.02 GPa, and the phonons' free energy by a parabola, which misses it at 300 K by at most 0.074 meV per atom. Their sum F is least at the equilibrium volume. There B = V·∂²F/∂V², α = (∂s/∂V)/B with s the entropy, and Cp = Cv + T·V·B·α².

| T (K) | Volume (Å³/atom) | B (GPa) | α volume (10⁻⁶/K) | The same to first order | Cp (J/(K mol of atoms)) |
| --- | --- | --- | --- | --- | --- |
| 0 | 14.0925 | 22.8 | 0.0 | 0.0 | 0.000 |
| 50 | 14.1075 | 22.5 | 47.9 | 45.5 | 6.235 |
| 75 | 14.1277 | 22.2 | 64.5 | 61.6 | 9.067 |
| 100 | 14.1525 | 21.8 | 75.3 | 71.7 | 11.402 |
| 125 | 14.1804 | 21.5 | 82.8 | 78.4 | 13.346 |
| 150 | 14.2108 | 21.1 | 88.5 | 83.0 | 14.985 |
| 200 | 14.2770 | 20.4 | 96.4 | 88.9 | 17.558 |
| 250 | 14.3480 | 19.6 | 102.0 | 92.4 | 19.429 |
| 300 | 14.4231 | 18.9 | 106.4 | 94.5 | 20.808 |
| 350 | 14.5014 | 18.2 | 110.0 | 96.0 | 21.847 |
| 400 | 14.5823 | 17.5 | 113.2 | 97.0 | 22.650 |
| 450 | 14.6661 | 16.8 | 116.1 | 97.7 | 23.287 |
| 500 | 14.7525 | 16.1 | 118.7 | 98.3 | 23.803 |

By 600 K the least free energy has left the volumes in the fit, and no value is given.

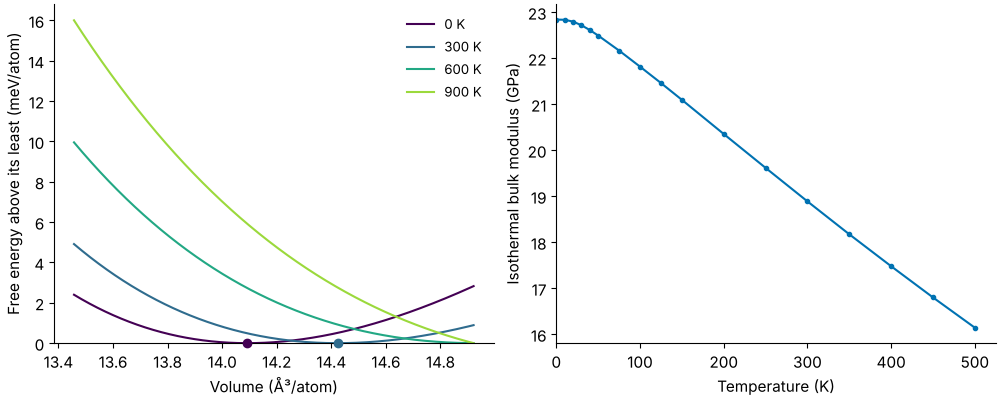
The fitted quasi-harmonic free energy of S82 against volume, each curve measured from its own lowest value, with a dot on each minimum that lies inside the range (left). The bulk modulus is the curvature at the minimum (right).

#### Error bars

The first-order calculation was repeated with a supercell of 1400 atoms, a mesh of 6×4×6 and strains of ±1.0%. Its lowest mode is 0.25i THz. At 300 K the two runs give the following.

| Run | α along a (10⁻⁶/K) | along b | along c | α volume | γ = αBV/Cv | Static B (GPa) | Cp (J/(K mol of atoms)) | Entropy (J/(K mol of atoms)) |
| --- | --- | --- | --- | --- | --- | --- | --- | --- |
| Main | 34.44 | 43.10 | 36.30 | 94.55 | 0.94 | 23.78 | 20.79 | 27.61 |
| Repeated | 34.79 | 28.53 | 37.40 | 93.06 | 0.92 | 23.80 | 20.74 | 27.61 |

The fit over volume was repeated without an outer volume.

| Fit | B (GPa) | α volume (10⁻⁶/K) |
| --- | --- | --- |
| All volumes | 18.89 | 106.37 |
| Without the smallest | 19.50 | 102.84 |
| Without the largest | 18.21 | 115.66 |

| Value | Source | Arithmetic | Change |
| --- | --- | --- | --- |
| Volume expansion, first order (10⁻⁶/K) | supercell, mesh and strain | 93.06 − 94.55 | −1.49 |
| Volume expansion, first order (10⁻⁶/K) | the two theories | 106.37 − 94.55 | 11.82 |
| Volume expansion, quasi-harmonic over volume (10⁻⁶/K) | the two theories | 94.55 − 106.37 | −11.82 |
| Volume expansion, quasi-harmonic over volume (10⁻⁶/K) | the fit's range | 115.66 − 106.37 | 9.29 |
| Grüneisen parameter, αBV/Cv | supercell, mesh and strain | 0.92 − 0.94 | −0.02 |
| Grüneisen parameter, αBV/Cv | the two theories | 11.82 × 0.0099, which is BV/Cv in 10⁶ K | 0.12 |
| Cp (J/(K mol of atoms)) | supercell, mesh and strain | 20.74 − 20.79 | −0.05 |
| Cp (J/(K mol of atoms)) | the expansion's bar | 2 × 11.91/94.55 × 0.60, which is Cp − Cv | 0.15 |
| Vibrational entropy (J/(K mol of atoms)) | supercell, mesh and strain | 27.61 − 27.61 | 0.00 |
| Static bulk modulus (GPa) | supercell, mesh and strain | 23.80 − 23.78 | 0.02 |
| Bulk modulus, quasi-harmonic over volume (GPa) | the fit's range | 18.21 − 18.89 | −0.68 |

A value's bar is the root of the sum of the squares of its changes, and at least one in the last place that is printed.

### The polymorph's values

| At 300 K | Value | Error bar | The bar covers |
| --- | --- | --- | --- |
| Volume expansion, first order (10⁻⁶/K) | 94.5 | ±11.9 | supercell, mesh and strain; the two theories |
| Volume expansion, quasi-harmonic over volume (10⁻⁶/K) | 106.4 | ±15.0 | the two theories; the fit's range |
| Grüneisen parameter, αBV/Cv | 0.94 | ±0.12 | supercell, mesh and strain; the two theories |
| Cp (J/(K mol of atoms)) | 20.79 | ±0.16 | supercell, mesh and strain; the expansion's bar |
| Vibrational entropy (J/(K mol of atoms)) | 27.61 | ±0.01 | supercell, mesh and strain |
| Static bulk modulus (GPa) | 23.8 | ±0.1 | supercell, mesh and strain |
| Bulk modulus, quasi-harmonic over volume (GPa) | 18.9 | ±0.7 | the fit's range |
| Cp (J/(g K)) | 0.479 | ±0.004 | supercell, mesh and strain; the expansion's bar |
| Debye temperature of the hot limit, from the mean square frequency (K) | 735 | not calculated | nothing |

The linear expansion of S82 at 300 K, to first order and in 10⁻⁶/K, is:

| Run | Along a | Along b | Along c | Least principal value | Middle | Greatest |
| --- | --- | --- | --- | --- | --- | --- |
| Main | 34.4 | 43.1 | 36.3 | 14.7 | 32.9 | 46.9 |
| Repeated with other settings | 34.8 | 28.5 | 37.4 | 24.4 | 29.9 | 38.7 |

As a test, six supercells were drawn from the harmonic phonons' own distribution of displacements, with zero-point motion. This is the rms force that the harmonic constants miss in them, as a share of the whole, at the first of 100, 300 and 600 K where it passes 40%. The test's supercell is smaller than the phonons', and has harmonic constants of its own. A large share need not shift an element's mean frequency much.

| T (K) | All atoms of S82 | C | F | Na | Si | Mn | Se | Pt | Pb |
| --- | --- | --- | --- | --- | --- | --- | --- | --- | --- |
| 300 | 42% | 28% | 50% | 60% | 22% | 27% | 39% | 20% | 44% |

No bar covers anharmonicity beyond the quasi-harmonic level or the functional's error. The potential has no spins, so magnetic order, its heat capacity and its coupling to the lattice are left out. In S82 42% of the rms force at 300 K isn't harmonic, so its values at that temperature and above are rough. No separate long-range electric term is added to the phonons, so the splitting of longitudinal from transverse optical modes is missing at Γ and rough near it. Values above room temperature assume that the phase survives.

The route over volume fits a parabola to the phonons' free energy and entropy. On the same volumes, other polynomials give:

| T (K) | Fit | Volume expansion (10⁻⁶/K) | Bulk modulus (GPa) |
| --- | --- | --- | --- |
| 300 | Parabola, as above | 106.4 | 18.9 |
| 300 | Cubic | 100.2 | 20.6 |
| 300 | Quartic | 100.3 | 20.6 |
| 400 | Parabola, as above | 113.2 | 17.5 |
| 400 | Cubic | 91.8 | 21.4 |
| 400 | Quartic | 92.0 | 21.4 |

So these quasi-harmonic values hang on the fit's order, which no bar covers. The higher orders also follow the noise more, so they don't replace the parabola's.

## Inelastic neutron scattering of polymorph S82

The phonons here are calculated in the learned interatomic potential that was used for the structure search.

A neutron that creates a phonon loses that phonon's energy, so the scattering at each momentum transfer Q maps the spectrum. For one mode of angular frequency ω and eigenvector e, the strength is |Σ b·exp(−Q·U·Q/2)·(Q·e)/√m|²·(n + 1)·ħ/(2ω). Σ runs over the primitive cell's N atoms, b is the natural element's coherent scattering length in pymatgen's table, U the atom's mean square displacement, m its mass and n the mode's occupation. The dynamical matrix is taken at Q with the atoms' positions in its phases, so e already holds the phase factor through which the atoms interfere. S(Q, E) is the sum of the strengths in an energy bin, averaged over the directions of Q, and divided by N and by the bin's width. Modes under 0.1 THz are left out.

### Polymorph S82

The phonons are the learned potential's, from a supercell of 2900 atoms. In each of 40 shells of Q, 0.25 1/Å thick, 100 vectors were drawn at random. The table gives S(Q, E) in thousandths of fm² per meV and atom, averaged over ranges of Q in 1/Å. Empty rows are skipped. Below the optical modes the scattering comes from few of the vectors, and is the least sure. Warming fills the low modes, but its thermal factor also weakens every one-phonon line, so the warm spectrum can lie under the cold one at high energies.

| Energy (meV) | 20 K, Q 0 to 2 | 20 K, Q 2 to 4 | 20 K, Q 4 to 6 | 20 K, Q 6 to 8 | 20 K, Q 8 to 10 | 300 K, Q 2 to 10 |
| --- | --- | --- | --- | --- | --- | --- |
| 0.0 to 2.6 | 4.7 | 48.7 | 107.7 | 204.8 | 340.6 | 541.0 |
| 2.6 to 5.2 | 9.6 | 95.5 | 236.4 | 396.5 | 509.0 | 593.9 |
| 5.2 to 7.8 | 6.9 | 68.8 | 167.7 | 291.0 | 399.0 | 323.4 |
| 7.8 to 10.4 | 7.4 | 68.8 | 160.8 | 280.2 | 383.7 | 221.9 |
| 10.4 to 13.0 | 4.4 | 48.9 | 114.2 | 193.9 | 266.5 | 132.9 |
| 13.0 to 15.6 | 3.3 | 37.3 | 85.5 | 144.9 | 196.5 | 86.3 |
| 15.6 to 18.2 | 2.3 | 22.4 | 54.2 | 90.5 | 125.9 | 51.0 |
| 18.2 to 20.8 | 2.0 | 15.7 | 38.4 | 65.2 | 89.9 | 33.8 |
| 20.8 to 23.4 | 1.4 | 9.2 | 23.7 | 38.9 | 54.3 | 18.0 |
| 23.4 to 26.0 | 1.8 | 10.6 | 26.5 | 45.5 | 60.9 | 18.4 |
| 26.0 to 28.6 | 2.8 | 17.3 | 43.0 | 73.5 | 97.4 | 27.9 |
| 28.6 to 31.3 | 2.0 | 12.7 | 32.5 | 54.2 | 75.1 | 20.2 |
| 31.3 to 33.9 | 2.3 | 16.4 | 41.8 | 70.4 | 97.6 | 27.5 |
| 33.9 to 36.5 | 2.5 | 14.2 | 36.0 | 62.0 | 87.9 | 22.6 |
| 36.5 to 39.1 | 2.3 | 11.0 | 27.5 | 47.7 | 66.0 | 16.9 |
| 39.1 to 41.7 | 1.0 | 4.8 | 11.4 | 20.6 | 29.0 | 7.3 |
| 41.7 to 44.3 | 1.2 | 4.7 | 13.1 | 22.9 | 32.1 | 7.7 |
| 44.3 to 46.9 | 0.4 | 1.5 | 4.4 | 7.5 | 9.4 | 2.5 |
| 46.9 to 49.5 | 0.7 | 3.0 | 7.8 | 13.2 | 17.5 | 3.8 |
| 49.5 to 52.1 | 1.0 | 3.3 | 9.4 | 16.0 | 21.6 | 4.5 |
| 52.1 to 54.7 | 0.5 | 1.9 | 5.5 | 9.6 | 13.4 | 2.7 |
| 54.7 to 57.3 | 0.8 | 3.8 | 10.6 | 15.6 | 20.1 | 3.0 |
| 57.3 to 59.9 | 0.3 | 2.5 | 6.3 | 11.3 | 15.9 | 3.7 |
| 59.9 to 62.5 | 0.5 | 3.2 | 9.8 | 15.7 | 21.2 | 5.1 |
| 62.5 to 65.1 | 0.3 | 4.0 | 8.8 | 15.3 | 22.9 | 5.1 |
| 70.3 to 72.9 | 1.0 | 6.7 | 17.3 | 29.7 | 43.8 | 10.5 |
| 72.9 to 75.5 | 0.8 | 5.1 | 13.3 | 22.3 | 33.6 | 7.7 |
| 75.5 to 78.1 | 0.7 | 2.7 | 7.2 | 12.1 | 18.7 | 4.1 |
| 78.1 to 80.7 | 0.4 | 1.8 | 10.0 | 12.4 | 16.4 | 2.1 |
| 80.7 to 83.3 | 0.5 | 1.2 | 3.9 | 7.0 | 9.5 | 2.1 |
| 83.3 to 85.9 | 0.1 | 0.6 | 1.8 | 3.2 | 4.2 | 0.8 |
| 85.9 to 88.5 | 0.0 | 0.0 | 0.1 | 0.2 | 0.3 | 0.0 |
| 88.5 to 91.2 | 0.2 | 1.0 | 2.0 | 4.0 | 5.6 | 1.0 |
| 91.2 to 93.8 | 0.1 | 0.6 | 1.0 | 2.2 | 2.9 | 0.7 |
| 93.8 to 96.4 | 0.1 | 0.6 | 0.9 | 2.3 | 2.7 | 0.7 |
| 96.4 to 99.0 | 0.1 | 0.5 | 1.0 | 2.3 | 2.7 | 0.7 |
| 99.0 to 101.6 | 0.0 | 0.1 | 0.2 | 0.6 | 0.9 | 0.2 |
| 112.0 to 114.6 | 0.2 | 0.5 | 2.0 | 2.6 | 3.4 | 0.4 |
| 153.7 to 156.3 | 0.1 | 1.2 | 1.9 | 4.1 | 5.8 | 0.7 |
| 156.3 to 158.9 | 0.0 | 0.1 | 0.1 | 0.1 | 0.2 | 0.0 |
| 158.9 to 161.5 | 0.1 | 1.3 | 1.9 | 3.6 | 5.3 | 0.6 |
| 161.5 to 164.1 | 0.1 | 1.4 | 2.0 | 4.5 | 6.2 | 0.8 |

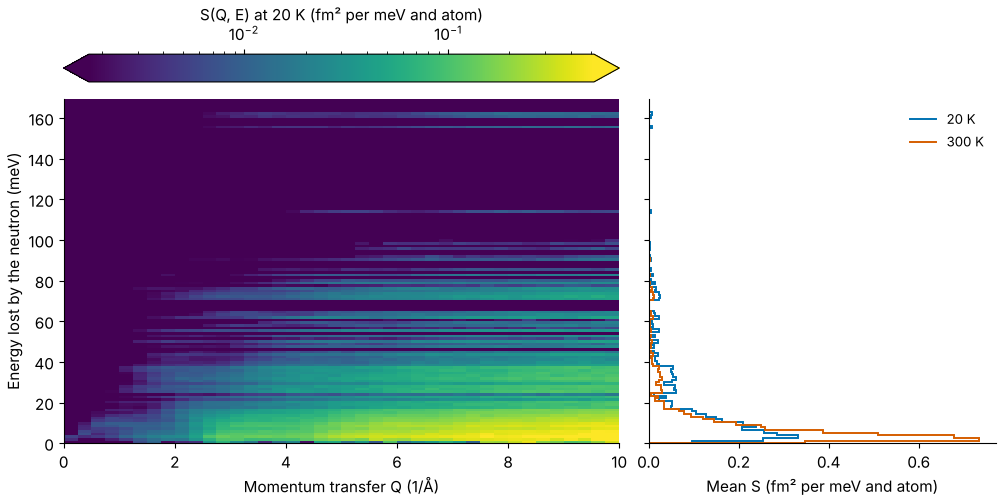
The coherent one-phonon scattering by a powder of S82 at 20 K (left, on a logarithmic scale), and its mean over Q from 2 to 10 1/Å at two temperatures (right). The speckle comes from sampling 100 vectors in each shell of Q.

These are the peaks of the mean spectrum at 20 K. A peak is a bin, 1.30 meV wide, that stands over three combined standard errors above the dip between it and any higher one. The search starts after the first bin that lies wholly above 0.1 THz, and at most the ten highest are listed.

| Energy (meV) | THz | S (fm² per meV and atom) | Standard error of S over ten batches of directions |
| --- | --- | --- | --- |
| 3.3 | 0.79 | 0.3325 | ±0.0054 |
| 8.5 | 2.05 | 0.2377 | ±0.0022 |
| 22.8 | 5.51 | 0.0392 | ±0.0005 |
| 25.4 | 6.14 | 0.0600 | ±0.0005 |
| 31.9 | 7.71 | 0.0598 | ±0.0010 |
| 37.1 | 8.97 | 0.0533 | ±0.0004 |
| 43.6 | 10.55 | 0.0219 | ±0.0004 |
| 55.3 | 13.38 | 0.0223 | ±0.0002 |
| 61.9 | 14.96 | 0.0235 | ±0.0003 |
| 72.3 | 17.48 | 0.0264 | ±0.0002 |

### Limits

As a test, six supercells were drawn from the harmonic phonons' own distribution of displacements, with zero-point motion. This is the rms force that the harmonic constants miss in them, as a share of the whole, at the first of 100, 300 and 600 K where it passes 40%. The test's supercell is smaller than the phonons', and has harmonic constants of its own. A large share need not shift an element's mean frequency much.

| T (K) | All atoms of S82 | C | F | Na | Si | Mn | Se | Pt | Pb |
| --- | --- | --- | --- | --- | --- | --- | --- | --- | --- |
| 300 | 42% | 28% | 50% | 60% | 22% | 27% | 39% | 20% | 44% |

The bars cover the sampling alone. Incoherent scattering, absorption, scattering by several phonons and the modes' widths are left out, as is which Q and E an instrument can reach. In S82 42% of the rms force at 300 K isn't harmonic, so its values at that temperature and above are rough. No separate long-range electric term is added to the phonons, so the splitting of longitudinal from transverse optical modes is missing at Γ and rough near it. The potential has no spins, and magnetic scattering is left out.

## Powder patterns and thermal motion of polymorph S82

DFT here is VASP in r²SCAN+rVV10.

The phonons here are calculated in the learned interatomic potential that was used for the structure search.

A powder pattern is how a laboratory would recognise the phase. The lines' places follow from the cell by Bragg's law, λ = 2d sin θ, and their strengths from the structure factor F = Σ f·exp(−2π² g·U·g)·exp(2πi g·r), summed over the atoms. Here g is the reciprocal vector of length 1/d, r an atom's place, U its tensor of mean square displacements, and f its scattering strength. For X-rays f starts at the atomic number and falls with sin θ/λ, and for neutrons it's a fixed length, which doesn't grow with the atomic number. Both come from standard tables for neutral, natural atoms. The wavelength is set to λ = 1.5406 Å (copper Kα₁) throughout.

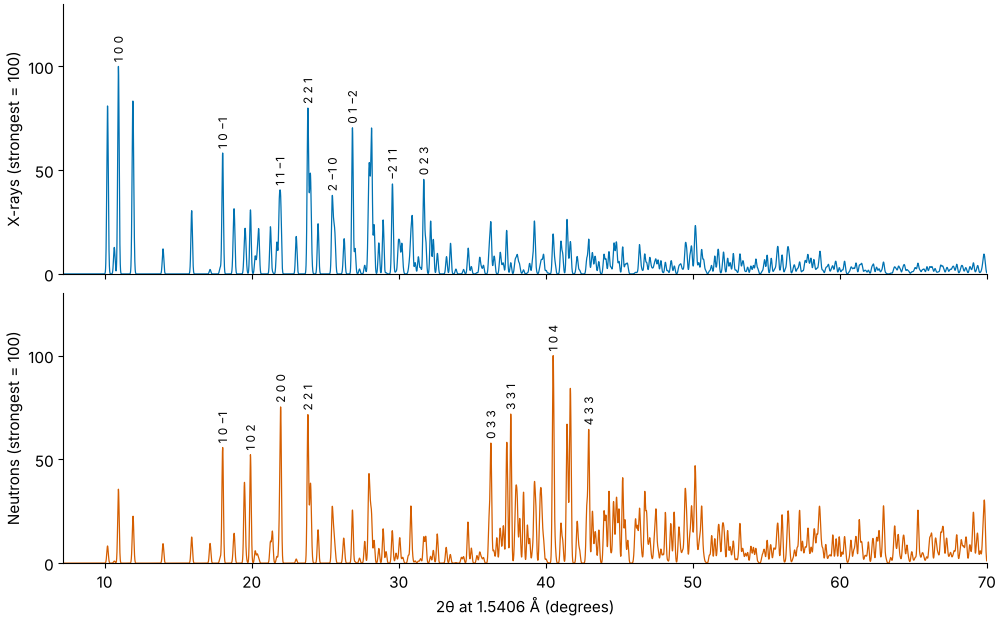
The calculated powder pattern of S82, for X-rays (top) and neutrons (bottom). Lines are given a full width of 0.12°, and some strong peaks are labelled, in the conventional cell of S82, by the reflection that adds the most at their top.

### Polymorph S82

DFT's static cell, in P1, has a = 9.095, b = 9.576 and c = 9.872 Å, with α = 64.4°, β = 62.7° and γ = 72.4°. The thermal strain comes from the learned potential's phonons in twelve strained cells. To first order it is the elastic compliance times Σ E·γ/V, where E is a mode's energy with its zero-point part, γ its Grüneisen tensor and V the volume. At 300 K that gives 1.17%, 1.42% and 1.22% along a, b and c. The cell then has a = 9.201, b = 9.712 and c = 9.992 Å, with α = 64.1°, β = 62.3° and γ = 72.2°, which is 3.3% larger in volume. The fractional coordinates are left as DFT's.

#### Thermal motion

An atom of mass m has U = Σ E·e·e*/(m·ω²), averaged over the mesh's wave vectors and summed over the branches, where E is a mode's energy with its zero-point part and e the atom's part of its eigenvector. These come from the learned potential's harmonic phonons, on a mesh of 8×6×6. A finite mesh misses a little of the longest waves' motion. At 300 K the distinct sites have the following, in Å², with B = 8π²U for the mean.

| Element and Wyckoff letter | x | y | z | Least U | Middle | Greatest | Mean U | B |
| --- | --- | --- | --- | --- | --- | --- | --- | --- |
| C a | 0.1694 | 0.4395 | 0.6248 | 0.0249 | 0.0256 | 0.0809 | 0.0438 | 3.46 |
| F a | 0.1196 | 0.0475 | 0.0012 | 0.0135 | 0.0259 | 0.0361 | 0.0252 | 1.99 |
| F a | 0.5972 | 0.3373 | 0.5494 | 0.0210 | 0.0263 | 0.0534 | 0.0336 | 2.65 |
| F a | 0.5558 | 0.6371 | 0.0343 | 0.0149 | 0.0183 | 0.0419 | 0.0251 | 1.98 |
| F a | 0.8266 | 0.9035 | 0.6112 | 0.0146 | 0.0313 | 0.0367 | 0.0275 | 2.17 |
| F a | 0.2969 | 0.4316 | 0.4901 | 0.0243 | 0.0344 | 0.0477 | 0.0355 | 2.80 |
| F a | 0.0293 | 0.9112 | 0.7787 | 0.0166 | 0.0256 | 0.0348 | 0.0256 | 2.02 |
| F a | 0.8748 | 0.2289 | 0.3431 | 0.0135 | 0.0198 | 0.0306 | 0.0213 | 1.68 |
| F a | 0.6363 | 0.3268 | 0.9122 | 0.0188 | 0.0408 | 0.0578 | 0.0391 | 3.09 |
| F a | 0.1454 | 0.3901 | 0.3088 | 0.0156 | 0.0234 | 0.0321 | 0.0237 | 1.87 |
| F a | 0.5823 | 0.8365 | 0.4956 | 0.0169 | 0.0313 | 0.0331 | 0.0271 | 2.14 |
| F a | 0.3970 | 0.8336 | 0.2444 | 0.0169 | 0.0289 | 0.0926 | 0.0461 | 3.64 |
| F a | 0.0186 | 0.7639 | 0.1003 | 0.0160 | 0.0328 | 0.0590 | 0.0359 | 2.84 |
| F a | 0.1310 | 0.6496 | 0.3036 | 0.0149 | 0.0293 | 0.0467 | 0.0303 | 2.39 |
| F a | 0.2835 | 0.8315 | 0.5398 | 0.0142 | 0.0274 | 0.0460 | 0.0292 | 2.31 |
| F a | 0.2028 | 0.2220 | 0.1068 | 0.0159 | 0.0244 | 0.0532 | 0.0312 | 2.46 |
| F a | 0.4215 | 0.4739 | 0.7817 | 0.0202 | 0.0424 | 0.0556 | 0.0394 | 3.11 |
| F a | 0.0817 | 0.9462 | 0.3139 | 0.0157 | 0.0343 | 0.0365 | 0.0288 | 2.28 |
| F a | 0.5145 | 0.6255 | 0.4460 | 0.0146 | 0.0253 | 0.0868 | 0.0422 | 3.34 |
| F a | 0.4527 | 0.0483 | 0.3015 | 0.0161 | 0.0282 | 0.0458 | 0.0300 | 2.37 |
| F a | 0.2712 | 0.5895 | 0.0567 | 0.0149 | 0.0292 | 0.0414 | 0.0285 | 2.25 |
| F a | 0.2068 | 0.3435 | 0.7521 | 0.0371 | 0.0613 | 0.1759 | 0.0914 | 7.22 |
| F a | 0.0350 | 0.4035 | 0.6336 | 0.0259 | 0.0532 | 0.1097 | 0.0630 | 4.97 |
| F a | 0.4873 | 0.8833 | 0.7920 | 0.0142 | 0.0256 | 0.0359 | 0.0253 | 1.99 |
| F a | 0.7258 | 0.6309 | 0.7129 | 0.0200 | 0.0277 | 0.0404 | 0.0294 | 2.32 |
| F a | 0.6674 | 0.9090 | 0.9318 | 0.0179 | 0.0287 | 0.0361 | 0.0276 | 2.18 |
| F a | 0.8828 | 0.6484 | 0.8829 | 0.0153 | 0.0287 | 0.0417 | 0.0286 | 2.25 |
| F a | 0.8065 | 0.0369 | 0.2503 | 0.0158 | 0.0214 | 0.0404 | 0.0259 | 2.04 |
| F a | 0.8257 | 0.2020 | 0.6906 | 0.0237 | 0.0281 | 0.0401 | 0.0306 | 2.42 |
| F a | 0.9087 | 0.3253 | 0.0361 | 0.0176 | 0.0256 | 0.0329 | 0.0254 | 2.01 |
| F a | 0.5202 | 0.2006 | 0.8309 | 0.0239 | 0.0359 | 0.0563 | 0.0387 | 3.06 |
| F a | 0.1374 | 0.5857 | 0.6239 | 0.0241 | 0.0585 | 0.2146 | 0.0991 | 7.82 |
| F a | 0.5525 | 0.3206 | 0.2670 | 0.0163 | 0.0193 | 0.0273 | 0.0210 | 1.66 |
| F a | 0.0258 | 0.5123 | 0.1025 | 0.0158 | 0.0255 | 0.0300 | 0.0238 | 1.88 |
| F a | 0.6901 | 0.8254 | 0.2136 | 0.0156 | 0.0259 | 0.0400 | 0.0272 | 2.15 |
| F a | 0.8851 | 0.5624 | 0.3543 | 0.0155 | 0.0258 | 0.0305 | 0.0239 | 1.89 |
| F a | 0.2600 | 0.1282 | 0.5903 | 0.0194 | 0.0275 | 0.0468 | 0.0312 | 2.47 |
| Na a | 0.4002 | 0.3225 | 0.1357 | 0.0185 | 0.0263 | 0.0458 | 0.0302 | 2.39 |
| Na a | 0.8706 | 0.7676 | 0.4385 | 0.0185 | 0.0311 | 0.0392 | 0.0296 | 2.34 |
| Na a | 0.1656 | 0.6629 | 0.8259 | 0.0297 | 0.0320 | 0.0457 | 0.0358 | 2.83 |
| Na a | 0.3038 | 0.8271 | 0.0753 | 0.0235 | 0.0267 | 0.0314 | 0.0272 | 2.15 |
| Si a | 0.0795 | 0.5739 | 0.2088 | 0.0133 | 0.0144 | 0.0213 | 0.0163 | 1.29 |
| Mn a | 0.4846 | 0.8322 | 0.3719 | 0.0126 | 0.0153 | 0.0236 | 0.0172 | 1.36 |
| Se a | 0.6227 | 0.3622 | 0.7185 | 0.0157 | 0.0174 | 0.0283 | 0.0205 | 1.62 |
| Pt a | 0.6938 | 0.7686 | 0.8240 | 0.0111 | 0.0166 | 0.0191 | 0.0156 | 1.23 |
| Pt a | 0.0026 | 0.1385 | 0.1717 | 0.0114 | 0.0142 | 0.0181 | 0.0146 | 1.15 |
| Pb a | 0.0882 | 0.0766 | 0.5117 | 0.0156 | 0.0188 | 0.0238 | 0.0194 | 1.53 |
| Pb a | 0.5397 | 0.1050 | 0.5048 | 0.0154 | 0.0195 | 0.0217 | 0.0189 | 1.49 |
| Pb a | 0.8508 | 0.0172 | 0.9703 | 0.0144 | 0.0187 | 0.0218 | 0.0183 | 1.45 |
| Pb a | 0.7166 | 0.4983 | 0.2127 | 0.0140 | 0.0167 | 0.0220 | 0.0175 | 1.39 |

| T (K) | Mean U of C | Mean U of F | Mean U of Na | Mean U of Si | Mean U of Mn | Mean U of Se | Mean U of Pt | Mean U of Pb |
| --- | --- | --- | --- | --- | --- | --- | --- | --- |
| 0 | 0.0047 | 0.0054 | 0.0059 | 0.0023 | 0.0019 | 0.0021 | 0.0013 | 0.0016 |
| 100 | 0.0157 | 0.0129 | 0.0117 | 0.0061 | 0.0062 | 0.0072 | 0.0052 | 0.0063 |
| 200 | 0.0297 | 0.0234 | 0.0209 | 0.0111 | 0.0116 | 0.0138 | 0.0101 | 0.0124 |
| 300 | 0.0438 | 0.0344 | 0.0307 | 0.0163 | 0.0172 | 0.0205 | 0.0151 | 0.0185 |
| 400 | 0.0580 | 0.0454 | 0.0406 | 0.0215 | 0.0228 | 0.0272 | 0.0201 | 0.0247 |
| 600 | 0.0865 | 0.0677 | 0.0605 | 0.0320 | 0.0340 | 0.0407 | 0.0301 | 0.0370 |
| 900 | 0.1293 | 0.1013 | 0.0906 | 0.0478 | 0.0509 | 0.0610 | 0.0451 | 0.0554 |

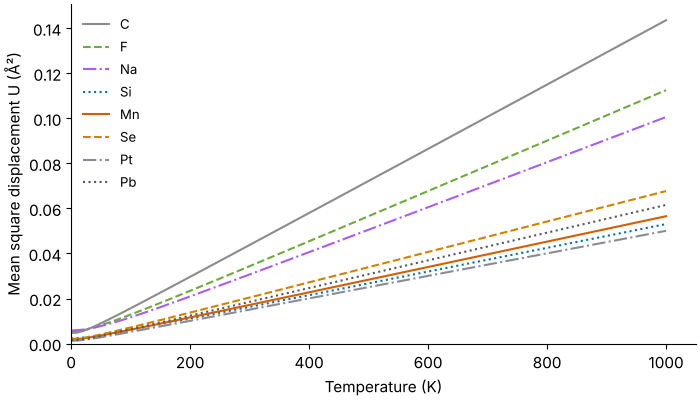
The harmonic mean square displacement along one direction in S82, averaged over directions and over each element's atoms. What remains at 0 K is zero-point motion.

#### The strongest X-ray line, worked through

For 1 0 0, d = 8.0811 Å, so 2θ = 10.94° and sin θ/λ = 0.0619 per Å. Each element's sum is over its atoms in the calculated cell of 50, and holds their phases and thermal factors.

| Element | f (electrons) | Sum, real part | Imaginary part |
| --- | --- | --- | --- |
| C | 5.62 | 0.480 | 0.865 |
| F | 8.72 | 0.784 | 0.612 |
| Na | 10.39 | 0.049 | 1.652 |
| Si | 13.17 | 0.874 | 0.477 |
| Mn | 23.94 | −0.991 | 0.096 |
| Se | 32.93 | −0.712 | −0.692 |
| Pt | 76.39 | 0.652 | −0.917 |
| Pb | 80.16 | 0.263 | −1.496 |

Adding f times each sum gives |F| = 182.5 electrons. The line's strength is |F|² times the number of equivalent reflections, 2, times the Lorentz and polarisation factor (1 + cos²2θ)/(sin²θ·cos θ) = 217.1. Neutrons have the same form without the factor 1 + cos²2θ.

#### Lines

From 2θ = 3.1° to 70°, 552 distinct reflections reach 1% of the strongest for X-rays or for neutrons. These are the 150 strongest. Reflections that overlap are listed apart.

| h k l | d (Å) | 2θ (°) | Equivalents | X-ray F (electrons) | X-ray strength (strongest = 100) | Neutron F (fm) | Neutron strength (strongest = 100) |
| --- | --- | --- | --- | --- | --- | --- | --- |
| 0 1 0 | 8.6659 | 10.20 | 2 | 153.0 | 80.9 | 9.7 | 11.5 |
| 0 0 1 | 8.2940 | 10.66 | 2 | 63.5 | 12.8 | 3.5 | 1.4 |
| 1 0 0 | 8.0811 | 10.94 | 2 | 182.5 | 100.0 | 21.5 | 49.5 |
| 0 1 1 | 7.4244 | 11.91 | 2 | 153.7 | 59.7 | 11.4 | 11.7 |
| 1 1 1 | 7.4054 | 11.94 | 2 | 83.4 | 17.5 | 14.5 | 18.8 |
| 1 0 1 | 7.3870 | 11.97 | 2 | 74.7 | 14.0 | 5.8 | 3.0 |
| 1 1 0 | 6.3330 | 13.97 | 2 | 81.3 | 12.1 | 14.1 | 13.1 |
| 1 −1 0 | 5.5620 | 15.92 | 2 | 147.5 | 30.5 | 18.6 | 17.5 |
| 0 1 −1 | 5.1596 | 17.17 | 2 | 42.4 | 2.2 | 17.4 | 13.2 |
| 1 0 −1 | 4.9163 | 18.03 | 2 | 231.6 | 58.3 | 44.1 | 77.5 |
| 1 −1 1 | 4.7115 | 18.82 | 2 | 156.0 | 24.2 | 21.0 | 16.2 |
| 0 2 1 | 4.5465 | 19.51 | 2 | 106.3 | 10.4 | 39.0 | 51.8 |
| −1 1 1 | 4.5326 | 19.57 | 2 | 125.1 | 14.4 | 11.0 | 4.1 |
| 1 0 2 | 4.4538 | 19.92 | 2 | 186.8 | 30.9 | 47.1 | 72.7 |
| 0 2 0 | 4.3330 | 20.48 | 2 | 157.2 | 20.6 | 9.7 | 2.9 |
| 1 2 2 | 4.1724 | 21.28 | 2 | 171.7 | 22.7 | 21.9 | 13.8 |
| 0 0 2 | 4.1470 | 21.41 | 2 | 33.8 | 0.9 | 27.2 | 21.0 |
| 2 1 2 | 4.0891 | 21.72 | 2 | 143.4 | 15.2 | 12.6 | 4.4 |
| 1 1 −1 | 4.0587 | 21.88 | 2 | 205.5 | 30.7 | 25.2 | 17.3 |
| 1 2 0 | 4.0427 | 21.97 | 2 | 125.6 | 11.4 | 42.8 | 49.5 |
| 2 0 0 | 4.0406 | 21.98 | 2 | 168.6 | 20.5 | 44.1 | 52.5 |
| 2 1 0 | 3.8583 | 23.03 | 2 | 166.2 | 18.1 | 10.6 | 2.8 |
| 2 2 1 | 3.7320 | 23.82 | 2 | 359.7 | 78.8 | 65.3 | 98.7 |
| 0 2 2 | 3.7122 | 23.95 | 2 | 203.4 | 24.9 | 29.1 | 19.4 |
| 2 2 2 | 3.7027 | 24.01 | 2 | 230.5 | 31.8 | 42.2 | 40.6 |
| 1 −2 0 | 3.6281 | 24.52 | 2 | 205.3 | 24.2 | 31.9 | 22.3 |
| 2 −1 0 | 3.4930 | 25.48 | 2 | 257.3 | 35.0 | 41.7 | 35.4 |
| −1 2 1 | 3.4793 | 25.58 | 2 | 184.1 | 17.8 | 29.5 | 17.5 |
| 2 −1 1 | 3.4677 | 25.67 | 2 | 170.1 | 15.1 | 20.0 | 8.0 |
| 0 2 −1 | 3.3860 | 26.30 | 2 | 173.3 | 14.9 | 20.1 | 7.7 |
| 0 1 −2 | 3.3170 | 26.86 | 2 | 385.6 | 70.4 | 44.0 | 35.6 |
| 1 0 −2 | 3.2190 | 27.69 | 2 | 96.9 | 4.2 | 29.0 | 14.6 |
| 1 −2 1 | 3.1878 | 27.97 | 2 | 273.0 | 32.4 | 53.1 | 48.0 |
| 2 0 −1 | 3.1808 | 28.03 | 2 | 255.7 | 28.3 | 30.6 | 15.9 |
| 1 2 3 | 3.1753 | 28.08 | 2 | 136.2 | 8.0 | 34.1 | 19.6 |
| 2 1 3 | 3.1665 | 28.16 | 2 | 373.9 | 59.9 | 32.3 | 17.6 |
| 1 3 2 | 3.1481 | 28.33 | 2 | 235.4 | 23.4 | 30.2 | 15.2 |
| 2 2 3 | 3.1135 | 28.65 | 2 | 190.4 | 15.0 | 24.6 | 9.8 |
| 0 3 1 | 3.0824 | 28.94 | 2 | 254.0 | 26.0 | 38.0 | 23.0 |
| 3 1 2 | 3.0203 | 29.55 | 2 | 176.0 | 12.0 | 30.1 | 13.9 |
| −2 1 1 | 3.0174 | 29.58 | 2 | 285.8 | 31.5 | 23.3 | 8.3 |
| 2 3 2 | 2.9787 | 29.97 | 2 | 190.9 | 13.7 | 13.9 | 2.9 |
| 2 −1 2 | 2.9691 | 30.07 | 2 | 187.4 | 13.1 | 33.4 | 16.6 |
| 2 1 −1 | 2.9556 | 30.21 | 2 | 194.0 | 13.9 | 10.3 | 1.6 |
| 3 2 2 | 2.8981 | 30.83 | 2 | 214.6 | 16.2 | 51.2 | 37.1 |
| 0 3 0 | 2.8886 | 30.93 | 2 | 238.5 | 19.9 | 8.5 | 1.0 |
| 1 1 −2 | 2.8222 | 31.68 | 2 | 213.4 | 15.2 | 19.9 | 5.4 |
| 0 2 3 | 2.8191 | 31.71 | 2 | 312.8 | 32.5 | 30.8 | 12.8 |
| 3 0 2 | 2.8081 | 31.84 | 2 | 217.5 | 15.6 | 36.1 | 17.4 |
| 3 2 1 | 2.7794 | 32.18 | 2 | 237.4 | 18.1 | 9.0 | 1.0 |
| 0 0 3 | 2.7647 | 32.36 | 2 | 228.5 | 16.6 | 25.7 | 8.6 |
| 1 3 3 | 2.7428 | 32.62 | 2 | 144.8 | 6.6 | 38.7 | 19.0 |
| 2 −2 1 | 2.6706 | 33.53 | 2 | 212.4 | 13.3 | 8.3 | 0.8 |
| 1 −2 2 | 2.5827 | 34.70 | 2 | 148.0 | 6.0 | 46.3 | 24.3 |
| 3 −1 0 | 2.4828 | 36.15 | 2 | 174.1 | 7.6 | 51.1 | 27.5 |
| 0 3 3 | 2.4748 | 36.27 | 2 | 304.6 | 23.0 | 84.4 | 74.7 |
| −2 1 2 | 2.4487 | 36.67 | 2 | 10.3 | 0.0 | 40.6 | 17.0 |
| −1 1 3 | 2.4354 | 36.88 | 2 | 123.4 | 3.6 | 35.3 | 12.6 |
| 3 −1 2 | 2.4208 | 37.11 | 2 | 127.3 | 3.8 | 39.3 | 15.5 |
| 1 1 4 | 2.4071 | 37.33 | 2 | 180.9 | 7.6 | 42.8 | 18.2 |
| 2 −1 3 | 2.4058 | 37.35 | 2 | 235.4 | 12.9 | 71.7 | 51.1 |
| 0 1 −3 | 2.4023 | 37.41 | 2 | 91.8 | 2.0 | 48.7 | 23.5 |
| 3 3 1 | 2.3889 | 37.62 | 2 | 153.9 | 5.4 | 101.0 | 100.0 |
| 1 4 1 | 2.3719 | 37.90 | 2 | 135.7 | 4.1 | 37.5 | 13.6 |
| 1 −3 1 | 2.3676 | 37.97 | 2 | 146.5 | 4.8 | 62.7 | 37.9 |
| 1 3 −1 | 2.3619 | 38.07 | 2 | 176.8 | 7.0 | 51.1 | 25.1 |
| 1 0 −3 | 2.3523 | 38.23 | 2 | 104.5 | 2.4 | 53.8 | 27.6 |
| −1 2 3 | 2.3369 | 38.49 | 2 | 90.3 | 1.8 | 70.8 | 47.1 |
| 3 2 4 | 2.3217 | 38.75 | 2 | 46.8 | 0.5 | 52.2 | 25.3 |
| 3 0 −1 | 2.3130 | 38.91 | 2 | 154.6 | 5.1 | 42.0 | 16.3 |
| 2 4 3 | 2.2948 | 39.23 | 2 | 296.7 | 18.4 | 73.2 | 48.7 |
| 2 1 −2 | 2.2891 | 39.33 | 2 | 98.5 | 2.0 | 60.6 | 33.3 |
| 1 4 3 | 2.2744 | 39.59 | 2 | 94.9 | 1.8 | 48.3 | 20.9 |
| 1 3 4 | 2.2702 | 39.67 | 2 | 132.6 | 3.6 | 59.1 | 31.1 |
| −2 2 2 | 2.2663 | 39.74 | 2 | 153.5 | 4.8 | 52.9 | 24.9 |
| 1 0 4 | 2.2260 | 40.49 | 2 | 181.0 | 6.4 | 92.5 | 73.6 |
| 3 3 4 | 2.2240 | 40.53 | 2 | 202.5 | 8.0 | 84.2 | 60.8 |
| 0 1 4 | 2.1976 | 41.04 | 2 | 217.5 | 8.9 | 41.2 | 14.3 |
| 0 2 4 | 2.1918 | 41.15 | 2 | 220.5 | 9.1 | 41.5 | 14.3 |
| 4 0 2 | 2.1772 | 41.44 | 2 | 362.1 | 24.2 | 99.7 | 82.0 |
| −2 3 1 | 2.1733 | 41.52 | 2 | 182.6 | 6.1 | 61.1 | 30.7 |
| 0 4 0 | 2.1665 | 41.65 | 2 | 175.3 | 5.6 | 54.2 | 24.0 |
| 3 −2 0 | 2.1655 | 41.68 | 2 | 151.4 | 4.2 | 88.6 | 64.1 |
| 1 4 0 | 2.1638 | 41.71 | 2 | 193.1 | 6.8 | 49.8 | 20.2 |
| 4 2 1 | 2.1431 | 42.13 | 2 | 95.0 | 1.6 | 51.0 | 20.8 |
| 3 3 0 | 2.1110 | 42.80 | 2 | 187.1 | 6.0 | 57.4 | 25.7 |
| 2 3 −1 | 2.1052 | 42.93 | 2 | 242.6 | 10.0 | 52.4 | 21.2 |
| 4 3 3 | 2.1052 | 42.93 | 2 | 193.5 | 6.4 | 92.8 | 66.7 |
| 4 3 2 | 2.0934 | 43.18 | 2 | 235.6 | 9.3 | 66.3 | 33.7 |
| 2 4 4 | 2.0862 | 43.34 | 2 | 192.9 | 6.2 | 42.8 | 14.0 |
| 1 −2 3 | 2.0829 | 43.41 | 2 | 117.1 | 2.3 | 40.5 | 12.5 |
| 0 0 4 | 2.0735 | 43.62 | 2 | 174.7 | 5.0 | 52.2 | 20.5 |
| 0 3 −2 | 2.0573 | 43.98 | 2 | 193.7 | 6.1 | 58.2 | 25.1 |
| 4 0 3 | 2.0517 | 44.10 | 2 | 141.0 | 3.2 | 56.1 | 23.2 |
| 1 −3 2 | 2.0429 | 44.30 | 2 | 245.3 | 9.6 | 79.6 | 46.4 |
| 2 2 −2 | 2.0293 | 44.62 | 2 | 145.2 | 3.3 | 62.3 | 28.1 |
| 1 4 4 | 2.0215 | 44.80 | 2 | 86.0 | 1.1 | 46.4 | 15.5 |
| 2 4 0 | 2.0214 | 44.80 | 2 | 278.3 | 12.0 | 45.8 | 15.1 |
| 3 4 4 | 2.0185 | 44.87 | 2 | 144.0 | 3.2 | 45.9 | 15.1 |
| −1 4 2 | 2.0135 | 44.99 | 2 | 193.9 | 5.8 | 70.1 | 35.1 |
| −2 3 2 | 2.0030 | 45.23 | 2 | 170.3 | 4.4 | 53.1 | 20.0 |
| 2 −2 3 | 2.0030 | 45.23 | 2 | 238.3 | 8.6 | 72.3 | 36.9 |
| 2 2 5 | 1.9968 | 45.38 | 2 | 110.9 | 1.8 | 54.4 | 20.8 |
| 4 1 4 | 1.9885 | 45.58 | 2 | 121.7 | 2.2 | 43.6 | 13.3 |
| 4 −1 2 | 1.9669 | 46.11 | 2 | 69.2 | 0.7 | 62.3 | 26.5 |
| 4 3 1 | 1.9619 | 46.24 | 2 | 67.8 | 0.7 | 58.4 | 23.2 |
| 2 0 −3 | 1.9565 | 46.37 | 2 | 234.7 | 7.9 | 53.1 | 19.1 |
| 2 3 5 | 1.9558 | 46.39 | 2 | 164.9 | 3.9 | 43.9 | 13.0 |
| 3 0 −2 | 1.9422 | 46.73 | 2 | 258.6 | 9.4 | 83.2 | 46.3 |
| 0 4 −1 | 1.9373 | 46.86 | 2 | 166.9 | 3.9 | 68.0 | 30.8 |
| 4 2 0 | 1.9291 | 47.07 | 2 | 211.7 | 6.2 | 43.8 | 12.7 |
| 2 −3 2 | 1.9118 | 47.52 | 2 | 145.0 | 2.8 | 54.8 | 19.5 |
| 1 5 3 | 1.8887 | 48.14 | 2 | 206.3 | 5.6 | 73.1 | 33.9 |
| 1 3 5 | 1.8758 | 48.49 | 2 | 142.5 | 2.6 | 56.8 | 20.2 |
| 3 1 −2 | 1.8674 | 48.72 | 2 | 111.8 | 1.6 | 63.5 | 25.1 |
| 0 4 4 | 1.8561 | 49.04 | 2 | 125.7 | 2.0 | 53.4 | 17.6 |
| 4 −1 3 | 1.8418 | 49.45 | 2 | 133.5 | 2.2 | 51.4 | 16.0 |
| 3 −1 4 | 1.8400 | 49.50 | 2 | 299.6 | 11.1 | 75.5 | 34.6 |
| 2 1 −3 | 1.8371 | 49.58 | 2 | 254.5 | 8.0 | 58.4 | 20.6 |
| 2 4 5 | 1.8297 | 49.80 | 2 | 107.3 | 1.4 | 49.7 | 14.8 |
| 3 −3 1 | 1.8257 | 49.91 | 2 | 242.1 | 7.1 | 64.2 | 24.7 |
| 5 1 2 | 1.8223 | 50.01 | 2 | 109.2 | 1.4 | 45.7 | 12.4 |
| −2 4 1 | 1.8178 | 50.14 | 2 | 250.0 | 7.5 | 74.5 | 33.0 |
| 2 5 4 | 1.8156 | 50.21 | 2 | 277.9 | 9.2 | 57.0 | 19.2 |
| 4 3 5 | 1.8025 | 50.60 | 2 | 296.3 | 10.3 | 72.5 | 30.7 |
| 0 5 3 | 1.7731 | 51.50 | 2 | 262.0 | 7.7 | 53.4 | 16.2 |
| −4 1 1 | 1.7568 | 52.01 | 2 | 112.8 | 1.4 | 54.3 | 16.5 |
| 5 1 1 | 1.7545 | 52.09 | 2 | 264.3 | 7.7 | 51.8 | 15.0 |
| 5 0 2 | 1.7522 | 52.16 | 2 | 128.8 | 1.8 | 47.4 | 12.5 |
| 0 1 5 | 1.7456 | 52.37 | 2 | 224.3 | 5.5 | 56.2 | 17.5 |
| 0 3 −3 | 1.7199 | 53.22 | 2 | 237.2 | 5.9 | 51.4 | 14.2 |
| 2 3 6 | 1.6458 | 55.81 | 2 | 256.9 | 6.2 | 58.7 | 17.2 |
| 3 0 −3 | 1.6388 | 56.08 | 2 | 209.4 | 4.1 | 58.3 | 16.8 |
| 1 4 −2 | 1.6385 | 56.08 | 2 | 214.6 | 4.3 | 52.6 | 13.7 |
| 5 1 0 | 1.6272 | 56.51 | 2 | 178.5 | 2.9 | 62.7 | 19.2 |
| 1 −1 5 | 1.6081 | 57.24 | 2 | 112.0 | 1.1 | 55.9 | 15.0 |
| 5 4 2 | 1.6071 | 57.28 | 2 | 198.4 | 3.5 | 63.8 | 19.5 |
| 2 1 6 | 1.5932 | 57.83 | 2 | 231.3 | 4.6 | 54.3 | 13.9 |
| −1 2 5 | 1.5813 | 58.30 | 2 | 158.5 | 2.1 | 57.3 | 15.3 |
| 5 −1 3 | 1.5777 | 58.45 | 2 | 139.1 | 1.6 | 56.6 | 14.9 |
| 5 1 5 | 1.5725 | 58.66 | 2 | 262.6 | 5.8 | 52.1 | 12.5 |
| 3 5 0 | 1.5518 | 59.52 | 2 | 208.0 | 3.5 | 64.3 | 18.6 |
| 1 −5 1 | 1.5462 | 59.76 | 2 | 219.3 | 3.9 | 58.2 | 15.2 |
| 1 1 6 | 1.5415 | 59.96 | 2 | 164.2 | 2.2 | 62.0 | 17.2 |
| −2 5 2 | 1.5106 | 61.32 | 2 | 165.4 | 2.1 | 74.1 | 23.7 |
| −1 4 5 | 1.4587 | 63.75 | 2 | 169.0 | 2.0 | 58.7 | 14.1 |
| 5 2 −1 | 1.4275 | 65.31 | 2 | 246.8 | 4.0 | 90.7 | 32.4 |
| 2 7 4 | 1.3730 | 68.26 | 2 | 221.7 | 3.0 | 60.6 | 13.6 |
| 4 6 1 | 1.3535 | 69.38 | 2 | 203.7 | 2.4 | 58.9 | 12.6 |
| 5 3 7 | 1.3456 | 69.84 | 2 | 164.8 | 1.6 | 59.9 | 12.9 |

### Limits

As a test, six supercells were drawn from the harmonic phonons' own distribution of displacements, with zero-point motion. This is the rms force that the harmonic constants miss in them, as a share of the whole, at the first of 100, 300 and 600 K where it passes 40%. The test's supercell is smaller than the phonons', and has harmonic constants of its own. A large share need not shift an element's mean frequency much.

| T (K) | All atoms of S82 | C | F | Na | Si | Mn | Se | Pt | Pb |
| --- | --- | --- | --- | --- | --- | --- | --- | --- | --- |
| 300 | 42% | 28% | 50% | 60% | 22% | 27% | 39% | 20% | 44% |

Texture, absorption, anomalous scattering and diffuse scattering are left out. The neutron pattern is the nuclei's alone, with no magnetic lines. In S82 42% of the rms force at 300 K isn't harmonic, so its values at that temperature and above are rough. No separate long-range electric term is added to the phonons, so the splitting of longitudinal from transverse optical modes is missing at Γ and rough near it. Fluorescence from Mn would raise the background at this wavelength (copper Kα₁).

## Local structure and the atoms' vibrations of polymorph S82

The phonons here are calculated in the learned interatomic potential that was used for the structure search.

Total scattering and X-ray absorption fine structure see distances between atoms, blurred by vibration. Neighbours tend to move together, so the blur is less than their separate motions would give. For two atoms joined by the unit vector d, the mean square relative displacement is σ² = d·U₁·d + d·U₂·d − 2⟨(d·u₁)(d·u₂)⟩, where U is an atom's own mean square displacement and the last term is summed over all the phonons with their phases.

### Polymorph S82

The phonons are the learned potential's, from a supercell of 2900 atoms and a mesh of 8×6×6 wave vectors. Distances are those of its static structure, with no thermal expansion.

#### Near contacts

Each row is a set of contacts that symmetry makes equal, in the first shell of its two elements. Two elements are listed if their shortest distance is within 1.25 times the larger of their nearest-neighbour distances. A shell ends at the widest gap in their distances that begins within 1.35 times the shortest. σ² is in Å². The last column is the share of the two atoms' separate motion at 300 K that their moving together removes.

| Pair | Length (Å) | In the primitive cell | σ² at 20 K | σ² at 100 K | σ² at 200 K | σ² at 300 K | σ² at 450 K | σ² at 600 K | Correlation |
| --- | --- | --- | --- | --- | --- | --- | --- | --- | --- |
| C–F | 1.308 | 1 | 0.0019 | 0.0019 | 0.0019 | 0.0019 | 0.0020 | 0.0022 | 96% |
| C–F | 1.312 | 1 | 0.0019 | 0.0019 | 0.0019 | 0.0019 | 0.0020 | 0.0022 | 99% |
| C–F | 1.315 | 1 | 0.0019 | 0.0019 | 0.0019 | 0.0019 | 0.0020 | 0.0022 | 97% |
| C–F | 1.327 | 1 | 0.0020 | 0.0020 | 0.0020 | 0.0020 | 0.0021 | 0.0023 | 97% |
| Na–F | 2.223 | 1 | 0.0058 | 0.0067 | 0.0095 | 0.0129 | 0.0184 | 0.0241 | 70% |
| Na–F | 2.263 | 1 | 0.0064 | 0.0074 | 0.0105 | 0.0143 | 0.0204 | 0.0267 | 70% |
| Na–F | 2.265 | 1 | 0.0063 | 0.0075 | 0.0108 | 0.0147 | 0.0210 | 0.0276 | 66% |
| Na–F | 2.283 | 1 | 0.0071 | 0.0082 | 0.0119 | 0.0163 | 0.0235 | 0.0308 | 73% |
| Na–F | 2.313 | 1 | 0.0081 | 0.0100 | 0.0152 | 0.0213 | 0.0309 | 0.0407 | 60% |
| Na–F | 2.339 | 1 | 0.0077 | 0.0094 | 0.0142 | 0.0198 | 0.0286 | 0.0376 | 65% |
| Na–F | 2.344 | 1 | 0.0079 | 0.0101 | 0.0157 | 0.0221 | 0.0321 | 0.0422 | 67% |
| Na–F | 2.351 | 1 | 0.0076 | 0.0097 | 0.0149 | 0.0209 | 0.0304 | 0.0400 | 58% |
| Na–F | 2.361 | 1 | 0.0082 | 0.0106 | 0.0167 | 0.0235 | 0.0342 | 0.0452 | 62% |
| Na–F | 2.379 | 1 | 0.0089 | 0.0117 | 0.0186 | 0.0263 | 0.0384 | 0.0507 | 58% |
| Na–F | 2.382 | 1 | 0.0092 | 0.0141 | 0.0239 | 0.0344 | 0.0506 | 0.0670 | 39% |
| Na–F | 2.383 | 1 | 0.0085 | 0.0110 | 0.0173 | 0.0245 | 0.0357 | 0.0471 | 58% |
| Na–F | 2.395 | 1 | 0.0086 | 0.0115 | 0.0184 | 0.0261 | 0.0381 | 0.0503 | 47% |
| Na–F | 2.425 | 1 | 0.0092 | 0.0129 | 0.0210 | 0.0299 | 0.0438 | 0.0579 | 42% |
| Na–F | 2.432 | 1 | 0.0105 | 0.0160 | 0.0272 | 0.0392 | 0.0578 | 0.0766 | 38% |
| Na–F | 2.444 | 1 | 0.0093 | 0.0133 | 0.0218 | 0.0312 | 0.0457 | 0.0605 | 46% |
| Na–F | 2.451 | 1 | 0.0092 | 0.0142 | 0.0239 | 0.0344 | 0.0506 | 0.0670 | 27% |
| Na–F | 2.455 | 1 | 0.0096 | 0.0134 | 0.0218 | 0.0312 | 0.0458 | 0.0605 | 44% |
| Na–F | 2.489 | 1 | 0.0103 | 0.0162 | 0.0275 | 0.0398 | 0.0587 | 0.0777 | 28% |
| Na–F | 2.504 | 1 | 0.0112 | 0.0182 | 0.0313 | 0.0455 | 0.0671 | 0.0890 | 31% |
| Na–F | 2.509 | 1 | 0.0104 | 0.0193 | 0.0343 | 0.0501 | 0.0742 | 0.0984 | 16% |
| Na–F | 2.542 | 1 | 0.0136 | 0.0289 | 0.0533 | 0.0785 | 0.1167 | 0.1551 | 43% |
| Na–F | 2.547 | 1 | 0.0102 | 0.0198 | 0.0353 | 0.0515 | 0.0763 | 0.1012 | 2% |
| Na–F | 2.560 | 1 | 0.0110 | 0.0196 | 0.0346 | 0.0504 | 0.0746 | 0.0990 | 20% |
| Na–F | 2.608 | 1 | 0.0139 | 0.0264 | 0.0476 | 0.0698 | 0.1037 | 0.1377 | 7% |
| Na–F | 2.647 | 1 | 0.0134 | 0.0247 | 0.0443 | 0.0650 | 0.0964 | 0.1281 | 12% |
| Na–F | 2.773 | 1 | 0.0129 | 0.0266 | 0.0484 | 0.0711 | 0.1055 | 0.1402 | −5% |
| Na–F | 2.829 | 1 | 0.0134 | 0.0266 | 0.0481 | 0.0706 | 0.1048 | 0.1393 | −15% |
| Na–F | 2.841 | 1 | 0.0160 | 0.0349 | 0.0646 | 0.0954 | 0.1421 | 0.1890 | −6% |
| Si–F | 1.670 | 1 | 0.0022 | 0.0022 | 0.0023 | 0.0024 | 0.0029 | 0.0034 | 93% |
| Si–F | 1.670 | 1 | 0.0021 | 0.0021 | 0.0022 | 0.0023 | 0.0027 | 0.0032 | 93% |
| Si–F | 1.679 | 1 | 0.0022 | 0.0022 | 0.0023 | 0.0025 | 0.0030 | 0.0035 | 92% |
| Si–F | 1.681 | 1 | 0.0022 | 0.0022 | 0.0023 | 0.0025 | 0.0030 | 0.0036 | 93% |
| Si–F | 1.689 | 1 | 0.0022 | 0.0023 | 0.0024 | 0.0026 | 0.0031 | 0.0037 | 92% |
| Si–F | 1.726 | 1 | 0.0026 | 0.0027 | 0.0029 | 0.0032 | 0.0040 | 0.0050 | 90% |
| Mn–F | 1.760 | 1 | 0.0018 | 0.0018 | 0.0019 | 0.0020 | 0.0024 | 0.0028 | 95% |
| Mn–F | 1.765 | 1 | 0.0019 | 0.0019 | 0.0020 | 0.0022 | 0.0026 | 0.0031 | 94% |
| Mn–F | 1.803 | 1 | 0.0021 | 0.0021 | 0.0022 | 0.0025 | 0.0031 | 0.0038 | 92% |
| Mn–F | 1.821 | 1 | 0.0022 | 0.0022 | 0.0023 | 0.0027 | 0.0033 | 0.0041 | 91% |
| Mn–F | 1.832 | 1 | 0.0022 | 0.0022 | 0.0023 | 0.0027 | 0.0033 | 0.0041 | 94% |
| Mn–F | 1.857 | 1 | 0.0023 | 0.0024 | 0.0026 | 0.0031 | 0.0039 | 0.0049 | 91% |
| Se–F | 1.689 | 1 | 0.0016 | 0.0016 | 0.0016 | 0.0017 | 0.0020 | 0.0023 | 97% |
| Se–F | 1.766 | 1 | 0.0021 | 0.0022 | 0.0026 | 0.0031 | 0.0040 | 0.0050 | 92% |
| Se–F | 1.832 | 1 | 0.0023 | 0.0024 | 0.0028 | 0.0033 | 0.0043 | 0.0054 | 92% |
| Se–F | 1.869 | 1 | 0.0028 | 0.0030 | 0.0037 | 0.0047 | 0.0063 | 0.0081 | 90% |
| Se–F | 2.011 | 1 | 0.0042 | 0.0054 | 0.0079 | 0.0108 | 0.0156 | 0.0204 | 77% |
| Pt–F | 1.916 | 1 | 0.0016 | 0.0016 | 0.0017 | 0.0019 | 0.0022 | 0.0027 | 94% |
| Pt–F | 1.919 | 1 | 0.0016 | 0.0016 | 0.0017 | 0.0019 | 0.0023 | 0.0027 | 95% |
| Pt–F | 1.923 | 1 | 0.0016 | 0.0016 | 0.0017 | 0.0019 | 0.0023 | 0.0028 | 94% |
| Pt–F | 1.924 | 1 | 0.0016 | 0.0016 | 0.0017 | 0.0019 | 0.0023 | 0.0028 | 95% |
| Pt–F | 1.930 | 1 | 0.0017 | 0.0017 | 0.0018 | 0.0019 | 0.0024 | 0.0029 | 93% |
| Pt–F | 1.932 | 1 | 0.0017 | 0.0017 | 0.0018 | 0.0020 | 0.0024 | 0.0029 | 94% |
| Pt–F | 1.933 | 1 | 0.0017 | 0.0017 | 0.0018 | 0.0020 | 0.0024 | 0.0029 | 93% |
| Pt–F | 1.934 | 1 | 0.0017 | 0.0017 | 0.0018 | 0.0020 | 0.0024 | 0.0029 | 93% |
| Pt–F | 1.935 | 1 | 0.0017 | 0.0017 | 0.0018 | 0.0020 | 0.0024 | 0.0029 | 95% |
| Pt–F | 1.938 | 1 | 0.0017 | 0.0017 | 0.0018 | 0.0020 | 0.0024 | 0.0030 | 92% |
| Pt–F | 1.939 | 1 | 0.0017 | 0.0017 | 0.0018 | 0.0020 | 0.0025 | 0.0030 | 94% |
| Pt–F | 1.949 | 1 | 0.0017 | 0.0017 | 0.0018 | 0.0021 | 0.0025 | 0.0031 | 93% |
| Pb–F | 2.228 | 1 | 0.0030 | 0.0032 | 0.0041 | 0.0052 | 0.0073 | 0.0094 | 88% |
| Pb–F | 2.246 | 1 | 0.0030 | 0.0033 | 0.0041 | 0.0053 | 0.0074 | 0.0096 | 85% |
| Pb–F | 2.263 | 1 | 0.0032 | 0.0035 | 0.0046 | 0.0060 | 0.0084 | 0.0109 | 85% |
| Pb–F | 2.280 | 1 | 0.0033 | 0.0037 | 0.0049 | 0.0065 | 0.0092 | 0.0120 | 83% |
| Pb–F | 2.298 | 1 | 0.0035 | 0.0039 | 0.0052 | 0.0070 | 0.0098 | 0.0128 | 80% |
| Pb–F | 2.326 | 1 | 0.0037 | 0.0042 | 0.0058 | 0.0078 | 0.0110 | 0.0144 | 76% |
| Pb–F | 2.396 | 1 | 0.0036 | 0.0048 | 0.0074 | 0.0103 | 0.0149 | 0.0196 | 75% |
| Pb–F | 2.398 | 1 | 0.0035 | 0.0045 | 0.0068 | 0.0094 | 0.0135 | 0.0177 | 76% |
| Pb–F | 2.447 | 1 | 0.0043 | 0.0058 | 0.0090 | 0.0126 | 0.0183 | 0.0242 | 71% |
| Pb–F | 2.487 | 1 | 0.0041 | 0.0052 | 0.0079 | 0.0110 | 0.0158 | 0.0208 | 66% |
| Pb–F | 2.517 | 1 | 0.0051 | 0.0074 | 0.0121 | 0.0172 | 0.0252 | 0.0333 | 65% |
| Pb–F | 2.537 | 1 | 0.0056 | 0.0094 | 0.0162 | 0.0234 | 0.0344 | 0.0456 | 47% |
| Pb–F | 2.547 | 1 | 0.0047 | 0.0095 | 0.0168 | 0.0244 | 0.0361 | 0.0478 | 38% |
| Pb–F | 2.559 | 1 | 0.0043 | 0.0058 | 0.0091 | 0.0128 | 0.0186 | 0.0245 | 67% |
| Pb–F | 2.574 | 1 | 0.0059 | 0.0094 | 0.0160 | 0.0231 | 0.0341 | 0.0451 | 49% |
| Pb–F | 2.605 | 1 | 0.0072 | 0.0144 | 0.0259 | 0.0380 | 0.0563 | 0.0748 | 22% |
| Pb–F | 2.612 | 1 | 0.0052 | 0.0074 | 0.0120 | 0.0171 | 0.0250 | 0.0331 | 50% |
| Pb–F | 2.615 | 1 | 0.0065 | 0.0101 | 0.0171 | 0.0248 | 0.0366 | 0.0485 | 43% |
| Pb–F | 2.676 | 1 | 0.0050 | 0.0074 | 0.0120 | 0.0172 | 0.0252 | 0.0332 | 52% |
| Pb–F | 2.690 | 1 | 0.0058 | 0.0098 | 0.0169 | 0.0244 | 0.0361 | 0.0478 | 46% |
| Pb–F | 2.721 | 1 | 0.0056 | 0.0086 | 0.0143 | 0.0205 | 0.0301 | 0.0398 | 48% |
| Pb–F | 2.722 | 1 | 0.0060 | 0.0093 | 0.0158 | 0.0227 | 0.0335 | 0.0443 | 53% |
| Pb–F | 2.723 | 1 | 0.0054 | 0.0087 | 0.0147 | 0.0211 | 0.0311 | 0.0411 | 50% |
| Pb–F | 2.769 | 1 | 0.0065 | 0.0108 | 0.0187 | 0.0272 | 0.0401 | 0.0532 | 49% |
| Pb–F | 2.795 | 1 | 0.0072 | 0.0163 | 0.0300 | 0.0441 | 0.0655 | 0.0871 | 22% |
| Pb–F | 2.815 | 1 | 0.0071 | 0.0144 | 0.0261 | 0.0382 | 0.0568 | 0.0754 | 31% |
| Pb–F | 2.815 | 1 | 0.0053 | 0.0077 | 0.0125 | 0.0179 | 0.0262 | 0.0346 | 53% |
| Pb–F | 2.823 | 1 | 0.0062 | 0.0107 | 0.0188 | 0.0273 | 0.0403 | 0.0534 | 40% |
| Pb–F | 2.827 | 1 | 0.0077 | 0.0154 | 0.0279 | 0.0409 | 0.0607 | 0.0806 | 20% |
| Pb–F | 2.880 | 1 | 0.0070 | 0.0166 | 0.0307 | 0.0453 | 0.0673 | 0.0895 | 12% |
| Pb–F | 2.948 | 1 | 0.0059 | 0.0133 | 0.0244 | 0.0358 | 0.0531 | 0.0706 | 26% |

Where a shell is narrow, a measurement sees its thermal σ² and the static variance of its lengths added together. By kind, and split at any gap of over 0.2 Å, these are:

| Pair | Contacts in the primitive cell | Mean length (Å) | Static variance (Å²) | Thermal σ² at 20 K (Å²) | At 300 K | Range of lengths (Å) | Range of σ² at 300 K |
| --- | --- | --- | --- | --- | --- | --- | --- |
| C–F | 4 | 1.316 | 0.0001 | 0.0019 | 0.0019 | 1.308 to 1.327 | 0.0019 to 0.0020 |
| Na–F | 29 | 2.460 | 0.0251 | 0.0098 | 0.0390 | 2.223 to 2.841 | 0.0129 to 0.0954 |
| Si–F | 6 | 1.686 | 0.0004 | 0.0022 | 0.0026 | 1.670 to 1.726 | 0.0023 to 0.0032 |
| Mn–F | 6 | 1.806 | 0.0012 | 0.0021 | 0.0025 | 1.760 to 1.857 | 0.0020 to 0.0031 |
| Se–F | 5 | 1.833 | 0.0116 | 0.0026 | 0.0047 | 1.689 to 2.011 | 0.0017 to 0.0108 |
| Pt–F | 12 | 1.931 | 0.0001 | 0.0017 | 0.0019 | 1.916 to 1.949 | 0.0019 to 0.0021 |
| Pb–F | 31 | 2.585 | 0.0417 | 0.0052 | 0.0208 | 2.228 to 2.948 | 0.0052 to 0.0453 |

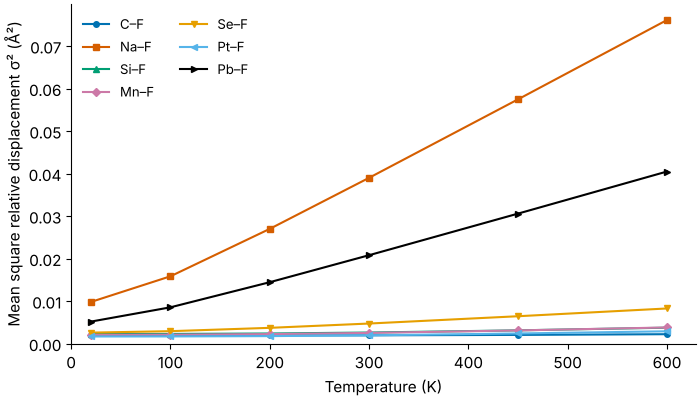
The mean σ² of each kind of near contact in S82. A stiff bond has a small value that rises slowly.

#### Pair distribution

Every pair within 13.5 Å adds a Gaussian of variance σ² at its distance. With ρᵢⱼ(r) the pairs of two elements per Å and per atom, each counted from both of its atoms, ρ the atoms per Å³ and w an element's weight, G(r) = Σ wᵢ·wⱼ·ρᵢⱼ(r)/(⟨w⟩²·r) − 4πr·ρ. Here ρ = 1/13.945. For X-rays w is taken as the atomic number, and for neutrons it is the natural element's scattering length in pymatgen's table. That length is negative for Mn, whose pairs with the other elements give negative peaks. At 300 K, in 1/Å²:

| r (Å) | X-rays | neutrons |
| --- | --- | --- |
| 1.20 | −1.07 | −1.03 |
| 1.30 | −1.01 | −0.01 |
| 1.40 | −1.24 | −1.07 |
| 1.50 | −1.35 | −1.35 |
| 1.60 | −1.30 | −1.19 |
| 1.70 | −0.75 | −0.53 |
| 1.80 | −0.65 | −1.54 |
| 1.90 | 2.26 | 1.32 |
| 2.00 | −0.35 | −0.53 |
| 2.10 | −1.47 | −0.98 |
| 2.20 | −0.74 | −0.30 |
| 2.30 | −0.18 | 0.44 |
| 2.40 | −0.18 | 1.06 |
| 2.50 | −0.21 | 1.07 |
| 2.60 | −0.15 | 1.48 |
| 2.70 | −0.26 | 1.64 |
| 2.80 | −0.64 | 1.13 |
| 2.90 | −1.15 | 0.23 |
| 3.00 | −1.55 | −0.45 |
| 3.10 | −1.76 | −0.80 |
| 3.20 | −1.85 | −0.96 |
| 3.30 | −1.75 | −0.92 |
| 3.40 | −1.21 | −0.83 |
| 3.50 | 0.20 | −0.76 |
| 3.60 | 1.87 | −0.38 |
| 3.70 | 2.13 | −0.39 |
| 3.80 | 2.03 | −0.27 |
| 3.90 | 2.35 | −0.15 |
| 4.00 | 1.98 | −0.38 |
| 4.10 | 1.29 | −0.33 |
| 4.20 | 0.65 | −0.20 |
| 4.30 | 0.35 | 0.00 |
| 4.40 | 0.22 | 0.22 |
| 4.50 | −0.05 | 0.37 |
| 4.60 | −0.30 | 0.49 |
| 4.70 | −0.31 | 0.65 |
| 4.80 | −0.08 | 0.84 |
| 4.90 | 0.25 | 0.97 |
| 5.00 | 0.52 | 0.97 |
| 5.10 | 0.49 | 0.79 |
| 5.20 | −0.03 | 0.42 |
| 5.30 | −0.77 | −0.01 |
| 5.40 | −1.23 | −0.33 |
| 5.50 | −1.20 | −0.44 |
| 5.60 | −0.90 | −0.39 |
| 5.70 | −0.70 | −0.32 |
| 5.80 | −0.77 | −0.28 |
| 5.90 | −0.92 | −0.26 |
| 6.00 | −0.95 | −0.20 |
| 6.10 | −0.87 | −0.11 |
| 6.20 | −0.79 | −0.07 |
| 6.30 | −0.67 | −0.12 |
| 6.40 | −0.44 | −0.21 |
| 6.50 | −0.20 | −0.32 |
| 6.60 | −0.06 | −0.38 |
| 6.70 | 0.23 | −0.29 |
| 6.80 | 0.84 | −0.06 |
| 6.90 | 1.39 | 0.16 |
| 7.00 | 1.24 | 0.28 |
| 7.10 | 0.57 | 0.27 |
| 7.20 | 0.08 | 0.18 |
| 7.30 | 0.01 | 0.09 |
| 7.40 | 0.21 | 0.07 |
| 7.50 | 0.49 | 0.15 |
| 7.60 | 0.56 | 0.26 |
| 7.70 | 0.23 | 0.27 |
| 7.80 | −0.28 | 0.18 |
| 7.90 | −0.70 | 0.06 |
| 8.00 | −1.03 | −0.07 |

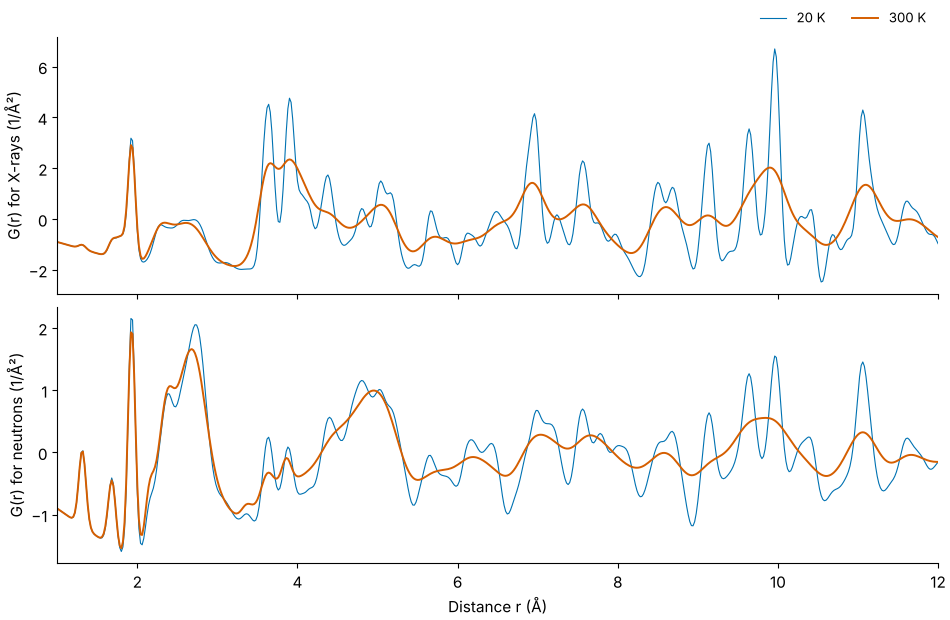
The reduced pair distribution function of S82 at 20 and 300 K, weighted for X-rays and for neutrons. The peaks' widths come from harmonic vibration alone, with no instrument's blur.

#### Kinetic energies and isotopes

An atom's kinetic energy K is half of its share of every mode's energy, and its mean force constant is its mass times its mean square angular frequency. K exceeds the classical 3kT/2 by an amount that, when hot, goes as the force constant over the mass, so among one element's sites the stiffest draws the heavy isotopes most. Modes too soft to count elsewhere are given their classical energy here. For a nominal isotope one unit heavier than the element's mean mass m, whether or not it has one, ln β = (K/kT − 3/2)/(m + 1), to first order in the mass. For the first site below at 300 K that is (104.665/25.852 − 1.5)/(12.01 + 1) = 195.88×10⁻³. Between two phases at equilibrium the difference of their 1000 ln β is the vibrational part of the fractionation, per thousand. In the heaviest elements the nucleus's size matters more.

| Element | Atoms | Nearest neighbour (Å) | K at 20 K (meV) | K at 300 K | K at 600 K | Force constant (N/m) | 1000 ln β at 300 K | At 600 K |
| --- | --- | --- | --- | --- | --- | --- | --- | --- |
| C | 1 | 1.308 | 99.364 | 104.665 | 120.699 | 942 | 195.88 | 64.13 |
| F | 1 | 1.930 | 30.271 | 48.273 | 82.643 | 157 | 18.37 | 4.92 |
| F | 1 | 1.869 | 24.844 | 45.349 | 81.002 | 106 | 12.71 | 3.33 |
| F | 1 | 1.934 | 30.761 | 48.442 | 82.723 | 160 | 18.69 | 5.00 |
| F | 1 | 1.933 | 29.126 | 47.952 | 82.481 | 152 | 17.74 | 4.76 |
| F | 1 | 1.308 | 38.932 | 56.421 | 87.930 | 338 | 34.12 | 10.03 |
| F | 1 | 2.246 | 24.278 | 44.418 | 80.465 | 89 | 10.91 | 2.81 |
| F | 1 | 1.938 | 30.317 | 48.251 | 82.626 | 157 | 18.32 | 4.90 |
| F | 1 | 1.832 | 26.767 | 46.605 | 81.695 | 127 | 15.14 | 4.00 |
| F | 1 | 1.670 | 33.147 | 50.046 | 83.652 | 189 | 21.80 | 5.90 |
| F | 1 | 1.832 | 29.053 | 47.350 | 82.098 | 140 | 16.58 | 4.39 |
| F | 1 | 1.760 | 29.254 | 48.601 | 82.903 | 166 | 19.00 | 5.17 |
| F | 1 | 1.726 | 30.150 | 48.409 | 82.694 | 159 | 18.63 | 4.97 |
| F | 1 | 1.670 | 33.973 | 50.690 | 84.025 | 201 | 23.04 | 6.26 |
| F | 1 | 1.821 | 28.964 | 47.350 | 82.103 | 140 | 16.58 | 4.40 |
| F | 1 | 1.916 | 28.798 | 48.077 | 82.575 | 156 | 17.99 | 4.85 |
| F | 1 | 1.766 | 27.619 | 47.432 | 82.198 | 144 | 16.74 | 4.49 |
| F | 1 | 1.924 | 30.550 | 48.628 | 82.856 | 164 | 19.05 | 5.13 |
| F | 1 | 1.765 | 29.585 | 48.427 | 82.779 | 162 | 18.66 | 5.05 |
| F | 1 | 1.857 | 27.068 | 46.361 | 81.550 | 123 | 14.67 | 3.86 |
| F | 1 | 1.689 | 32.342 | 49.818 | 83.522 | 185 | 21.35 | 5.77 |
| F | 1 | 1.312 | 37.273 | 55.974 | 87.672 | 329 | 33.26 | 9.78 |
| F | 1 | 1.315 | 37.240 | 55.735 | 87.503 | 323 | 32.80 | 9.62 |
| F | 1 | 1.939 | 29.290 | 47.809 | 82.384 | 149 | 17.47 | 4.67 |
| F | 1 | 1.919 | 29.793 | 48.339 | 82.704 | 159 | 18.49 | 4.98 |
| F | 1 | 1.935 | 30.410 | 48.390 | 82.710 | 159 | 18.59 | 4.98 |
| F | 1 | 1.923 | 30.146 | 48.541 | 82.819 | 163 | 18.88 | 5.09 |
| F | 1 | 1.949 | 29.636 | 47.940 | 82.450 | 151 | 17.72 | 4.73 |
| F | 1 | 2.011 | 20.896 | 43.276 | 79.882 | 71 | 8.70 | 2.25 |
| F | 1 | 1.932 | 29.816 | 48.149 | 82.581 | 155 | 18.13 | 4.86 |
| F | 1 | 1.689 | 35.424 | 52.134 | 84.897 | 229 | 25.83 | 7.10 |
| F | 1 | 1.327 | 36.756 | 55.382 | 87.225 | 312 | 32.12 | 9.35 |
| F | 1 | 2.298 | 22.139 | 43.356 | 79.903 | 71 | 8.85 | 2.27 |
| F | 1 | 1.681 | 34.239 | 50.576 | 83.933 | 198 | 22.82 | 6.17 |
| F | 1 | 1.803 | 29.833 | 47.961 | 82.457 | 151 | 17.76 | 4.74 |
| F | 1 | 1.679 | 32.707 | 49.829 | 83.526 | 185 | 21.37 | 5.77 |
| F | 1 | 2.228 | 22.163 | 43.712 | 80.103 | 78 | 9.54 | 2.46 |
| Na | 1 | 2.263 | 14.909 | 41.012 | 78.692 | 42 | 3.60 | 0.92 |
| Na | 1 | 2.351 | 14.289 | 40.737 | 78.550 | 36 | 3.16 | 0.80 |
| Na | 1 | 2.283 | 12.584 | 40.308 | 78.332 | 28 | 2.47 | 0.63 |
| Na | 1 | 2.223 | 15.209 | 40.931 | 78.648 | 40 | 3.47 | 0.88 |
| Si | 1 | 1.670 | 53.953 | 64.172 | 91.955 | 674 | 33.77 | 9.57 |
| Mn | 1 | 1.760 | 36.573 | 52.704 | 85.179 | 687 | 9.63 | 2.64 |
| Se | 1 | 1.689 | 24.843 | 46.628 | 81.786 | 545 | 3.80 | 1.02 |
| Pt | 1 | 1.919 | 18.293 | 44.199 | 80.475 | 928 | 1.07 | 0.29 |
| Pt | 1 | 1.916 | 18.240 | 44.186 | 80.471 | 927 | 1.07 | 0.29 |
| Pb | 1 | 2.263 | 7.485 | 39.485 | 77.916 | 119 | 0.13 | 0.03 |
| Pb | 1 | 2.228 | 7.370 | 39.473 | 77.910 | 117 | 0.13 | 0.03 |
| Pb | 1 | 2.246 | 7.417 | 39.459 | 77.902 | 114 | 0.13 | 0.03 |
| Pb | 1 | 2.298 | 7.012 | 39.359 | 77.851 | 98 | 0.11 | 0.03 |

### Limits

As a test, six supercells were drawn from the harmonic phonons' own distribution of displacements, with zero-point motion. This is the rms force that the harmonic constants miss in them, as a share of the whole, at the first of 100, 300 and 600 K where it passes 40%. The test's supercell is smaller than the phonons', and has harmonic constants of its own. A large share need not shift an element's mean frequency much.

| T (K) | All atoms of S82 | C | F | Na | Si | Mn | Se | Pt | Pb |
| --- | --- | --- | --- | --- | --- | --- | --- | --- | --- |
| 300 | 42% | 28% | 50% | 60% | 22% | 27% | 39% | 20% | 44% |

The motion is harmonic, so the peaks are symmetric. These values have no error bar of their own. The potential has no spins, so magnetic order, its heat capacity and its coupling to the lattice are left out. In S82 42% of the rms force at 300 K isn't harmonic, so its values at that temperature and above are rough. No separate long-range electric term is added to the phonons, so the splitting of longitudinal from transverse optical modes is missing at Γ and rough near it. The Na–F shell has no clear end, as the next distance after 2.841 Å is 3.093 Å. The Pb–F shell has no clear end, as the next distance after 2.948 Å is 3.063 Å.

## Optical properties of Na4MnSiPt2Pb4CSeF36 in polymorph S82

It is one ordered structure, in space group P1.

#### Set-up

The cell has 50 atoms, and these vectors in Å, which fix the axes x, y and z and all fractional coordinates: a₁ = (9.0947, -0.0304, 0.0163); a₂ = (2.9262, 9.1176, -0.0079); a₃ = (4.5223, 3.0293, 8.2357). The ground state is that of r²SCAN+rVV10 in VASP, at 600 eV on a 2×2×2 mesh, with 409 valence electrons. A Hubbard U − J of 2.5 eV on the d shell of Mn is added, as calculated in VASP for this composition, chosen within the range tried to match HSE06's moment, and the structure is kept as it was relaxed, without a U and with the relaxation's own spins. The spins are parallel, as in the relaxation, which need not be the lowest order.

```
       N       E                     dE             d eps       ncg     rms          rms(c)
DAV:   1     0.115818724219E+05    0.11582E+05   -0.18498E+05  8600   0.250E+03
DAV:   2     0.248731173032E+04   -0.90946E+04   -0.85758E+04 10144   0.122E+03
DAV:   3    -0.218669945402E+03   -0.27060E+04   -0.25085E+04 12300   0.684E+02
DAV:   4    -0.753564339558E+03   -0.53489E+03   -0.51456E+03 15536   0.344E+02
DAV:   5    -0.796807683654E+03   -0.43243E+02   -0.41414E+02 15688   0.104E+02
DAV:   6    -0.800662425193E+03   -0.38547E+01   -0.37192E+01 14848   0.259E+01    0.874E+01
DAV:   7    -0.616857965459E+03    0.18380E+03   -0.88957E+01 13992   0.576E+01    0.595E+01
DAV:   8    -0.607451367310E+03    0.94066E+01   -0.55826E+01 15056   0.478E+01    0.457E+01
DAV:   9    -0.608254213222E+03   -0.80285E+00   -0.66143E+00 14752   0.168E+01    0.444E+01
DAV:  10    -0.609926089951E+03   -0.16719E+01   -0.46174E+00 15352   0.179E+01    0.192E+01
DAV:  11    -0.608220386935E+03    0.17057E+01   -0.47217E+00 14760   0.260E+01    0.598E+00
DAV:  12    -0.608237728235E+03   -0.17341E-01   -0.10563E+00 14704   0.487E+00    0.252E+00
DAV:  13    -0.608224374683E+03    0.13354E-01   -0.14253E-01 15336   0.279E+00    0.113E+00
DAV:  14    -0.608225779877E+03   -0.14052E-02   -0.23241E-02 14880   0.719E-01    0.981E-01
DAV:  15    -0.608226209225E+03   -0.42935E-03   -0.25593E-03 14976   0.411E-01    0.700E-01
DAV:  16    -0.608225972734E+03    0.23649E-03   -0.41012E-03 14128   0.487E-01    0.332E-01
DAV:  17    -0.608225961110E+03    0.11624E-04   -0.15763E-03 15104   0.224E-01    0.151E-01
DAV:  18    -0.608225791936E+03    0.16917E-03   -0.42289E-04 13640   0.149E-01    0.160E-01
DAV:  19    -0.608225749863E+03    0.42073E-04   -0.22246E-04 12688   0.789E-02    0.492E-02
DAV:  20    -0.608225747862E+03    0.20006E-05   -0.52960E-05  8024   0.506E-02
   1 F= -.60822575E+03 E0= -.60822575E+03  d E =-.616788E-64  mag=     3.0000
```

Its density was then held while many empty bands were found on other meshes. ε₂ is the sum of the squared dipoles of all the vertical transitions at each energy, broadened by Gaussians of 0.1 eV, since tetrahedra need too much memory in so large a cell. This treats electrons and holes as independent, so it has no excitons, no local fields and no transitions that need a phonon. These are the optical run's main settings.

```
ENCUT = 600
NBANDS = 404
ISMEAR = 0
SIGMA = 0.1
ISPIN = 2
LDAU = True
LDAUL = -1 -1 -1 -1 2 -1 -1 -1
LDAUU = 0.0 0.0 0.0 0.0 2.5 0.0 0.0 0.0
METAGGA = R2SCAN
LUSE_VDW = True
BPARAM = 11.95
CPARAM = 0.0093
ICHARG = 11
LOPTICS = True
OMEGAMAX = 120
NEDOS = 12001
CSHIFT = 1e-06
```

#### Convergence

On the 2×1×1 mesh VASP's real part begins with the static tensor:

```
  frequency dependent      REAL DIELECTRIC FUNCTION (independent particle, no local field effects) density-density
     E(ev)        X           Y           Z
    0.000000    2.679470    2.681942    2.667181
```

On the 3×2×2 mesh VASP's real part begins with the static tensor:

```
  frequency dependent      REAL DIELECTRIC FUNCTION (independent particle, no local field effects) density-density
     E(ev)        X           Y           Z
    0.000000    2.679869    2.689921    2.668831
```

| Mesh | Distinct points | Bands | Complete to (eV) | Least direct gap (eV) | ε₁(0) along x | Along y | Along z | Mean |
| --- | --- | --- | --- | --- | --- | --- | --- | --- |
| 2×1×1 | 2 | 416 | 28.29 | 2.522 | 2.679 | 2.682 | 2.667 | 2.676 |
| 3×2×2 | 8 | 416 | 28.15 | 2.506 | 2.680 | 2.690 | 2.669 | 2.679 |

A run is complete up to its top band's lowest level, measured from the valence top. VASP rounds the number of bands up to suit its processors, so two meshes can have unlike numbers. The finer mesh is the one used from here on. As a check, the static limit was also summed directly from the dipoles at the mesh's points, as ε = 1 + (8π e²/V) Σ w r²/ΔE, where r² is the squared dipole as a mean over x, y and z, with e² = 14.400 eV Å, V = 683.34 Å³ and w each point's weight with its spins. That gives 2.679, against 2.680 from VASP. Up to 26 eV, where both runs are complete, this sum is 2.582 on the coarser mesh and 2.585 on the finer. The table shows how this sum and the oscillator strengths build up with the transitions' energy.

| Up to (eV) | ε₁(0) so far | Electrons' worth of strength |
| --- | --- | --- |
| 3 | 1.003 | 0.01 |
| 4 | 1.027 | 0.16 |
| 5 | 1.069 | 0.60 |
| 6 | 1.183 | 2.39 |
| 7 | 1.458 | 8.19 |
| 8 | 1.758 | 16.39 |
| 9 | 1.906 | 21.68 |
| 10 | 2.003 | 25.99 |
| 12 | 2.097 | 31.60 |
| 14 | 2.181 | 38.65 |
| 16 | 2.265 | 48.02 |
| 18 | 2.349 | 60.00 |
| 20 | 2.424 | 73.51 |
| 22 | 2.501 | 90.30 |
| 24 | 2.551 | 103.25 |
| 26 | 2.585 | 113.73 |
| 28 | 2.612 | 123.45 |
| 30 | 2.631 | 131.57 |
| all | 2.679 | 167.69 |

A complete set of bands would give about the cell's 409 electrons, so 241 are missing, all in transitions above 28.15 eV. One electron's strength at the energy ΔE adds (4π e² ħ²/mV)/ΔE² = 2.02 eV²/ΔE² to the static permittivity. So the permittivity here is too low, by at most 241 × 2.02/28.15² = 0.61, and by less as far as those transitions lie higher.

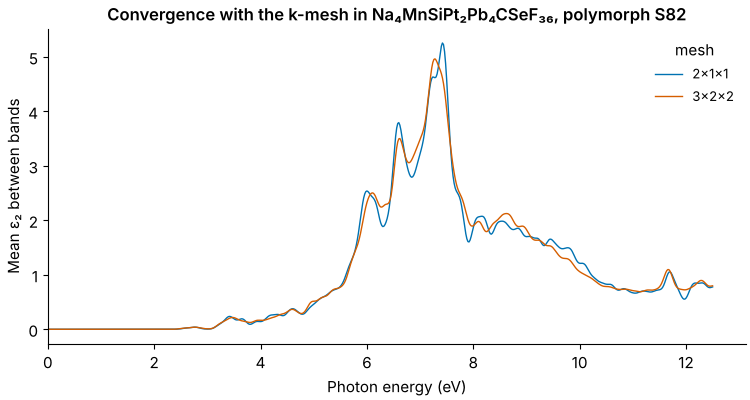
The mean ε₂ of transitions between bands on each k-mesh, as calculated, with no shift and no further smoothing.

#### The gap

The band edges were sought on the finer mesh and in a further run at the held density, at Γ and at the points where the band edges lay without a U. These are VASP's levels in eV round the gap, where the edges and the least direct gap lie.

```
 spin component 1
 k-point     2 :       0.3333    0.3333    0.0000
  band No.  band energies     occupation
    205      -0.1420      1.00000
    206      -0.0959      1.00000
    207       2.4078      0.00000
    208       2.6123      0.00000
 spin component 1
 k-point     1 :       0.3333    0.5000    0.0000
  band No.  band energies     occupation
    205      -0.1392      1.00000
    206      -0.0984      1.00000
    207       2.4072      0.00000
    208       2.6129      0.00000
```

So r²SCAN+rVV10+U has the valence top at (0.333, 0.333, 0), spin 1 and the conduction bottom at (0.333, 0.5, 0), spin 1, and its gap is 2.4072 − (-0.0959) = 2.503 eV. The least direct gap is 2.504 eV, at (0.333, 0.333, 0), spin 1.

A semilocal functional tends to make gaps too narrow, so the levels were calculated again in the hybrid HSE06, with no U. A gap needs fewer k-points than a spectrum does. It was run at 500 eV on a 2×1×2 mesh, with the points where the band edges lay without a U added at no weight where the mesh lacks them. r²SCAN+U was run first with the same settings and no rVV10, to give the starting orbitals and a gap to compare with.

```
 spin component 1
 k-point     1 :       0.0000    0.0000    0.0000
  band No.  band energies     occupation
    205      -0.1608      1.00000
    206      -0.1055      1.00000
    207       2.4152      0.00000
    208       2.6148      0.00000
 k-point     2 :       0.5000    0.0000    0.0000
  band No.  band energies     occupation
    205      -0.1661      1.00000
    206      -0.1456      1.00000
    207       2.4117      0.00000
    208       2.6168      0.00000
 k-point     3 :       0.0000    0.0000    0.5000
  band No.  band energies     occupation
    205      -0.1557      1.00000
    206      -0.1079      1.00000
    207       2.4131      0.00000
    208       2.6171      0.00000
 k-point     4 :       0.5000    0.0000    0.5000
  band No.  band energies     occupation
    205      -0.1529      1.00000
    206      -0.0916      1.00000
    207       2.4144      0.00000
    208       2.6203      0.00000
 k-point     5 :       0.3333    0.3333    0.0000
  band No.  band energies     occupation
    205      -0.1372      1.00000
    206      -0.0906      1.00000
    207       2.4114      0.00000
    208       2.6161      0.00000
 k-point     6 :      -0.3333    0.3333    0.0000
  band No.  band energies     occupation
    205      -0.1406      1.00000
    206      -0.1170      1.00000
    207       2.4109      0.00000
    208       2.6174      0.00000
 spin component 2
 k-point     1 :       0.0000    0.0000    0.0000
  band No.  band energies     occupation
    202      -0.1626      1.00000
    203      -0.1115      1.00000
    204       3.0906      0.00000
    205       3.1289      0.00000
 k-point     2 :       0.5000    0.0000    0.0000
  band No.  band energies     occupation
    202      -0.1722      1.00000
    203      -0.1447      1.00000
    204       3.0877      0.00000
    205       3.1513      0.00000
 k-point     3 :       0.0000    0.0000    0.5000
  band No.  band energies     occupation
    202      -0.1559      1.00000
    203      -0.1130      1.00000
    204       3.0830      0.00000
    205       3.1419      0.00000
 k-point     4 :       0.5000    0.0000    0.5000
  band No.  band energies     occupation
    202      -0.1551      1.00000
    203      -0.0963      1.00000
    204       3.0969      0.00000
    205       3.1354      0.00000
 k-point     5 :       0.3333    0.3333    0.0000
  band No.  band energies     occupation
    202      -0.1406      1.00000
    203      -0.1010      1.00000
    204       3.0909      0.00000
    205       3.1391      0.00000
 k-point     6 :      -0.3333    0.3333    0.0000
  band No.  band energies     occupation
    202      -0.1466      1.00000
    203      -0.1230      1.00000
    204       3.0889      0.00000
    205       3.1320      0.00000
```

Its gap is 2.4109 − (-0.0906) = 2.501 eV, and its least direct gap among these few points 2.502 eV. The hybrid then took these settings and cycles.

```
ENCUT = 500
NBANDS = 216
ISPIN = 2
GGA = PE
LHFCALC = True
HFSCREEN = 0.20787
PRECFOCK = Fast
```

```
       N       E                     dE             d eps       ncg     rms          rms(c)
DAV:   1    -0.302672905554E+03   -0.30267E+03   -0.13399E+01  9216   0.281E+01    0.557E+00
DAV:   2    -0.302609781714E+03    0.63124E-01   -0.75719E-01  9896   0.658E+00    0.309E+00
DAV:   3    -0.302516585649E+03    0.93196E-01   -0.17804E-01  8728   0.333E+00    0.216E+00
DAV:   4    -0.302483506872E+03    0.33079E-01   -0.57877E-02  8000   0.164E+00    0.166E+00
DAV:   5    -0.302470738733E+03    0.12768E-01   -0.18659E-02  4736   0.105E+00    0.119E+00
DAV:   6    -0.302465954251E+03    0.47845E-02   -0.99835E-03  4856   0.657E-01    0.945E-01
DAV:   7    -0.302464228299E+03    0.17260E-02   -0.57112E-03  5264   0.474E-01    0.715E-01
DAV:   8    -0.302463435080E+03    0.79322E-03   -0.12539E-03  3336   0.323E-01    0.535E-01
DAV:   9    -0.302463052915E+03    0.38216E-03   -0.69072E-04  2928   0.267E-01
   1 F= -.30246305E+03 E0= -.30246305E+03  d E =-.351837E-80  mag=     3.0000
```

These are its levels at every point that was run.

```
 spin component 1
 k-point     1 :       0.0000    0.0000    0.0000
  band No.  band energies     occupation
    205      -1.2529      1.00000
    206      -0.9849      1.00000
    207       2.8240      0.00000
    208       3.0404      0.00000
 k-point     2 :       0.5000    0.0000    0.0000
  band No.  band energies     occupation
    205      -1.1870      1.00000
    206      -1.0362      1.00000
    207       2.8220      0.00000
    208       3.0428      0.00000
 k-point     3 :       0.0000    0.0000    0.5000
  band No.  band energies     occupation
    205      -1.1709      1.00000
    206      -0.9711      1.00000
    207       2.8230      0.00000
    208       3.0431      0.00000
 k-point     4 :       0.5000    0.0000    0.5000
  band No.  band energies     occupation
    205      -1.2625      1.00000
    206      -0.9699      1.00000
    207       2.8222      0.00000
    208       3.0469      0.00000
 k-point     5 :       0.3333    0.3333    0.0000
  band No.  band energies     occupation
    205      -1.2727      1.00000
    206      -0.9536      1.00000
    207       2.8190      0.00000
    208       3.0391      0.00000
 k-point     6 :      -0.3333    0.3333    0.0000
  band No.  band energies     occupation
    205      -1.2141      1.00000
    206      -0.9870      1.00000
    207       2.8184      0.00000
    208       3.0405      0.00000
 spin component 2
 k-point     1 :       0.0000    0.0000    0.0000
  band No.  band energies     occupation
    202      -1.2490      1.00000
    203      -0.9962      1.00000
    204       3.4165      0.00000
    205       3.4870      0.00000
 k-point     2 :       0.5000    0.0000    0.0000
  band No.  band energies     occupation
    202      -1.2135      1.00000
    203      -1.0481      1.00000
    204       3.4118      0.00000
    205       3.4879      0.00000
 k-point     3 :       0.0000    0.0000    0.5000
  band No.  band energies     occupation
    202      -1.1735      1.00000
    203      -0.9801      1.00000
    204       3.4130      0.00000
    205       3.4845      0.00000
 k-point     4 :       0.5000    0.0000    0.5000
  band No.  band energies     occupation
    202      -1.2817      1.00000
    203      -0.9820      1.00000
    204       3.4179      0.00000
    205       3.4855      0.00000
 k-point     5 :       0.3333    0.3333    0.0000
  band No.  band energies     occupation
    202      -1.2715      1.00000
    203      -0.9696      1.00000
    204       3.4090      0.00000
    205       3.4886      0.00000
 k-point     6 :      -0.3333    0.3333    0.0000
  band No.  band energies     occupation
    202      -1.2326      1.00000
    203      -1.0037      1.00000
    204       3.4107      0.00000
    205       3.4852      0.00000
```

The valence top lies at (0.333, 0.333, 0) in spin 1 and the conduction bottom at (-0.333, 0.333, 0) in spin 1, so the gap is 2.8184 − (-0.9536) = 3.772 eV. Among these points the least direct gap is 3.773 eV, at (0.333, 0.333, 0). At the same settings the hybrid thus changes the gap by +1.270 eV. Those settings, with no rVV10, a lower cutoff and fewer points, take the gap from r²SCAN+rVV10+U's 2.503 to 2.502 eV, which no error bar here covers. Against the gap of the spectrum's own bands, HSE06's lies 3.7720 − 2.5031 = 1.2689 eV higher. Moving all their empty levels up by that puts their least direct gap at 2.504 + 1.269 = 3.77 eV.

These are the gaps within each spin, from the levels of those two runs.

| Spin | r²SCAN+U (eV) | HSE06 (eV) | Change |
| --- | --- | --- | --- |
| 1 | 2.501 | 3.772 | +1.271 |
| 2 | 3.180 | 4.379 | +1.199 |

For an error bar both were run again on a 1×1×1 mesh. First r²SCAN+U, then HSE06:

```
 spin component 1
 k-point     2 :       0.3333    0.3333    0.0000
  band No.  band energies     occupation
    205      -0.1378      1.00000
    206      -0.0904      1.00000
    207       2.4169      0.00000
    208       2.6259      0.00000
 spin component 1
 k-point     3 :      -0.3333    0.3333    0.0000
  band No.  band energies     occupation
    205      -0.1413      1.00000
    206      -0.1171      1.00000
    207       2.4163      0.00000
    208       2.6272      0.00000
```

```
 spin component 1
 k-point     2 :       0.3333    0.3333    0.0000
  band No.  band energies     occupation
    205      -1.2710      1.00000
    206      -0.9510      1.00000
    207       2.8233      0.00000
    208       3.0520      0.00000
 spin component 1
 k-point     3 :      -0.3333    0.3333    0.0000
  band No.  band energies     occupation
    205      -1.2110      1.00000
    206      -0.9826      1.00000
    207       2.8221      0.00000
    208       3.0530      0.00000
```

Here the gaps are 2.4163 − (-0.0904) = 2.507 eV and 2.8221 − (-0.9510) = 3.773 eV, so the hybrid's change is +1.266 eV. HSE06's gaps on the two meshes differ by |3.7720 − 3.7731| = 0.0011 eV.

Heavy atoms' orbitals make up part of the band edges, so r²SCAN+U was also run with spinors and spin–orbit coupling, self-consistently on a 2×2×2 mesh with the points where the band edges lay without a U added, and with the spins along z. These are the edges without the coupling, and then with it, where each level holds one electron.

```
 spin component 1
 k-point     4 :       0.5000    0.5000    0.0000
  band No.  band energies     occupation
    205      -0.1310      1.00000
    206      -0.0893      1.00000
    207       2.4107      0.00000
    208       2.6158      0.00000
```

```
 k-point     9 :       0.3333    0.3333    0.0000
  band No.  band energies     occupation
    406       0.0477      1.00000
    407       0.0668      1.00000
    408       0.1354      1.00000
    409       0.1554      1.00000
    410       2.3919      0.00000
    411       2.6001      0.00000
    412       3.1037      0.00000
    413       3.1087      0.00000
 k-point    10 :      -0.3333    0.3333    0.0000
  band No.  band energies     occupation
    406       0.0456      1.00000
    407       0.0747      1.00000
    408       0.1381      1.00000
    409       0.1409      1.00000
    410       2.3886      0.00000
    411       2.6013      0.00000
    412       3.1049      0.00000
    413       3.1110      0.00000
```

The gap goes from 2.4107 − (-0.0893) = 2.500 eV to 2.3886 − 0.1554 = 2.233 eV, a change of -0.267 eV. Added to HSE06's gap, that gives 3.51 eV. The spectrum below leaves the coupling out.

#### Which transitions are allowed

A transition's oscillator strength along an axis is f = ΔE |r|² / (ħ²/2m), with r the dipole between its two states, read from VASP's file WAVEDER. It is added up over degenerate levels, for one spin. ħ²/2m is 3.810 eV Å². Here and below, physical constants are CODATA's. V1 is the highest filled band and C1 the lowest empty one. Here a transition counts as allowed if f reaches 0.05 along some axis, as forbidden if it stays under 0.001, and as weak in between. These are the lowest at the points of the further run, among those from at most the 11 highest filled bands to at most the 7 lowest empty ones, with r²SCAN+rVV10+U's own energies.

At (0.333, 0.5, 0):

| ΔE (eV) | Spin | From | To | r² along x, y, z (Å²) | f along x | f along y | f along z | Kind |
| --- | --- | --- | --- | --- | --- | --- | --- | --- |
| 2.506 | 1 | V1 (F p 46%, Pt d 40% and Pb s 12%) | C1 (Mn d 67% and F p 30%) | 0.0002, 0.0004, 0.0010 | 0.0001 | 0.0003 | 0.0006 | forbidden |
| 2.546 | 1 | V2 (Pt d 55% and F p 43%) | C1 (Mn d 67% and F p 30%) | 0.0032, 0.0015, 0.0004 | 0.0021 | 0.0010 | 0.0003 | weak |
| 2.598 | 1 | V3 (Pt d 57% and F p 42%) | C1 (Mn d 67% and F p 30%) | 0.0004, 0.0010, 0.0007 | 0.0003 | 0.0007 | 0.0005 | forbidden |
| 2.694 | 1 | V4 (Pt d 56% and F p 41%) | C1 (Mn d 67% and F p 30%) | 0.0005, 0.0021, 0.0038 | 0.0003 | 0.0015 | 0.0027 | weak |
| 2.711 | 1 | V1 (F p 46%, Pt d 40% and Pb s 12%) | C2 (Mn d 66% and F p 31%) | 0.0001, 0.0106, 0.0001 | 0.0001 | 0.0076 | 0.0001 | weak |
| 2.737 | 1 | V5 (Pt d 54% and F p 41%) | C1 (Mn d 67% and F p 30%) | 0.0024, 0.0021, 0.0027 | 0.0018 | 0.0015 | 0.0019 | weak |
| 2.752 | 1 | V2 (Pt d 55% and F p 43%) | C2 (Mn d 66% and F p 31%) | 0.0018, 0.0004, 0.0036 | 0.0013 | 0.0003 | 0.0026 | weak |
| 2.792 | 1 | V6 (Pt d 56% and F p 40%) | C1 (Mn d 67% and F p 30%) | 0.0003, 0.0007, 0.0001 | 0.0003 | 0.0006 | 0.0001 | forbidden |
| 2.803 | 1 | V3 (Pt d 57% and F p 42%) | C2 (Mn d 66% and F p 31%) | 0.0025, 0.0002, 0.0006 | 0.0019 | 0.0001 | 0.0004 | weak |
| 2.899 | 1 | V4 (Pt d 56% and F p 41%) | C2 (Mn d 66% and F p 31%) | 0.0007, 0.0005, 0.0003 | 0.0005 | 0.0004 | 0.0002 | forbidden |
| 2.943 | 1 | V5 (Pt d 54% and F p 41%) | C2 (Mn d 66% and F p 31%) | 0.0005, 0.0022, 0.0016 | 0.0004 | 0.0017 | 0.0013 | weak |
| 2.998 | 1 | V6 (Pt d 56% and F p 40%) | C2 (Mn d 66% and F p 31%) | 0.0002, 0.0001, 0.0003 | 0.0001 | 0.0001 | 0.0003 | forbidden |

At (0.333, 0.333, 0):

| ΔE (eV) | Spin | From | To | r² along x, y, z (Å²) | f along x | f along y | f along z | Kind |
| --- | --- | --- | --- | --- | --- | --- | --- | --- |
| 2.504 | 1 | V1 (F p 46%, Pt d 39% and Pb s 13%) | C1 (Mn d 67% and F p 30%) | 0.0003, 0.0014, 0.0016 | 0.0002 | 0.0009 | 0.0010 | weak |
| 2.550 | 1 | V2 (Pt d 56% and F p 43%) | C1 (Mn d 67% and F p 30%) | 0.0034, 0.0007, 0.0007 | 0.0023 | 0.0005 | 0.0005 | weak |
| 2.597 | 1 | V3 (Pt d 57% and F p 42%) | C1 (Mn d 67% and F p 30%) | 0.0001, 0.0010, 0.0004 | 0.0001 | 0.0007 | 0.0002 | forbidden |
| 2.698 | 1 | V4 (Pt d 57% and F p 40%) | C1 (Mn d 67% and F p 30%) | 0.0003, 0.0004, 0.0035 | 0.0002 | 0.0003 | 0.0025 | weak |
| 2.708 | 1 | V1 (F p 46%, Pt d 39% and Pb s 13%) | C2 (Mn d 66% and F p 31%) | 0.0006, 0.0120, 0.0000 | 0.0004 | 0.0086 | 0.0000 | weak |
| 2.734 | 1 | V5 (Pt d 54% and F p 41%) | C1 (Mn d 67% and F p 30%) | 0.0014, 0.0015, 0.0024 | 0.0010 | 0.0011 | 0.0017 | weak |
| 2.754 | 1 | V2 (Pt d 56% and F p 43%) | C2 (Mn d 66% and F p 31%) | 0.0032, 0.0001, 0.0038 | 0.0024 | 0.0001 | 0.0027 | weak |
| 2.801 | 1 | V3 (Pt d 57% and F p 42%) | C2 (Mn d 66% and F p 31%) | 0.0012, 0.0004, 0.0004 | 0.0009 | 0.0003 | 0.0003 | forbidden |
| 2.805 | 1 | V6 (Pt d 57% and F p 40%) | C1 (Mn d 67% and F p 30%) | 0.0010, 0.0001, 0.0005 | 0.0008 | 0.0001 | 0.0004 | forbidden |
| 2.902 | 1 | V4 (Pt d 57% and F p 40%) | C2 (Mn d 66% and F p 31%) | 0.0005, 0.0000, 0.0002 | 0.0004 | 0.0000 | 0.0001 | forbidden |
| 2.938 | 1 | V5 (Pt d 54% and F p 41%) | C2 (Mn d 66% and F p 31%) | 0.0003, 0.0011, 0.0020 | 0.0003 | 0.0008 | 0.0015 | weak |
| 3.009 | 1 | V6 (Pt d 57% and F p 40%) | C2 (Mn d 66% and F p 31%) | 0.0007, 0.0001, 0.0009 | 0.0005 | 0.0001 | 0.0007 | forbidden |

At Γ:

| ΔE (eV) | Spin | From | To | r² along x, y, z (Å²) | f along x | f along y | f along z | Kind |
| --- | --- | --- | --- | --- | --- | --- | --- | --- |
| 2.522 | 1 | V1 (F p 46%, Pt d 40% and Pb s 12%) | C1 (Mn d 66% and F p 30%) | 0.0001, 0.0020, 0.0007 | 0.0001 | 0.0013 | 0.0005 | weak |
| 2.577 | 1 | V2 (Pt d 58% and F p 41%) | C1 (Mn d 66% and F p 30%) | 0.0016, 0.0004, 0.0040 | 0.0011 | 0.0003 | 0.0027 | weak |
| 2.598 | 1 | V3 (Pt d 56% and F p 42%) | C1 (Mn d 66% and F p 30%) | 0.0001, 0.0022, 0.0001 | 0.0001 | 0.0015 | 0.0001 | weak |
| 2.686 | 1 | V4 (Pt d 53% and F p 41%) | C1 (Mn d 66% and F p 30%) | 0.0002, 0.0004, 0.0007 | 0.0001 | 0.0003 | 0.0005 | forbidden |
| 2.714 | 1 | V5 (Pt d 56% and F p 40%) | C1 (Mn d 66% and F p 30%) | 0.0003, 0.0002, 0.0002 | 0.0002 | 0.0001 | 0.0001 | forbidden |
| 2.721 | 1 | V1 (F p 46%, Pt d 40% and Pb s 12%) | C2 (Mn d 66% and F p 31%) | 0.0003, 0.0071, 0.0009 | 0.0002 | 0.0051 | 0.0006 | weak |
| 2.776 | 1 | V2 (Pt d 58% and F p 41%) | C2 (Mn d 66% and F p 31%) | 0.0088, 0.0003, 0.0039 | 0.0064 | 0.0002 | 0.0029 | weak |
| 2.797 | 1 | V3 (Pt d 56% and F p 42%) | C2 (Mn d 66% and F p 31%) | 0.0007, 0.0002, 0.0013 | 0.0005 | 0.0001 | 0.0009 | forbidden |
| 2.810 | 1 | V6 (Pt d 57% and F p 40%) | C1 (Mn d 66% and F p 30%) | 0.0000, 0.0007, 0.0001 | 0.0000 | 0.0005 | 0.0000 | forbidden |
| 2.885 | 1 | V4 (Pt d 53% and F p 41%) | C2 (Mn d 66% and F p 31%) | 0.0003, 0.0003, 0.0017 | 0.0002 | 0.0003 | 0.0013 | weak |
| 2.913 | 1 | V5 (Pt d 56% and F p 40%) | C2 (Mn d 66% and F p 31%) | 0.0001, 0.0001, 0.0000 | 0.0001 | 0.0001 | 0.0000 | forbidden |
| 3.010 | 1 | V6 (Pt d 57% and F p 40%) | C2 (Mn d 66% and F p 31%) | 0.0007, 0.0001, 0.0002 | 0.0006 | 0.0001 | 0.0002 | forbidden |

The lowest transition, at (0.333, 0.333, 0), goes from F p 46%, Pt d 39% and Pb s 13% to Mn d 67% and F p 30%. It is weak, with f = 0.001 along z. None of the transitions listed is allowed.

#### The spectrum

These are rows of VASP's imaginary part, every 0.1 eV and then every 0.5, on the 3×2×2 mesh, from just under the gap, before any shift.

```
  frequency dependent IMAGINARY DIELECTRIC FUNCTION (independent particle, no local field effects) density-density
     E(ev)      X         Y         Z
    2.300000    0.000030    0.000114    0.000066
    2.400000    0.001155    0.003949    0.002135
    2.500000    0.008339    0.021641    0.013594
    2.600000    0.016410    0.029698    0.024332
    2.700000    0.026774    0.041614    0.031623
    2.800000    0.036631    0.037116    0.033419
    2.900000    0.018529    0.020893    0.016896
    3.000000    0.009595    0.008316    0.006927
    3.100000    0.016525    0.022724    0.019300
    3.200000    0.066536    0.098396    0.085931
    3.300000    0.120348    0.152828    0.148464
    3.400000    0.164578    0.236465    0.182247
    3.500000    0.168722    0.250904    0.219181
    3.600000    0.138388    0.192276    0.184253
    3.700000    0.111441    0.133759    0.191722
    3.800000    0.098833    0.120083    0.149262
    3.900000    0.170784    0.162570    0.123849
    4.000000    0.188974    0.150454    0.159651
    4.100000    0.168471    0.195759    0.169530
    4.200000    0.215973    0.241363    0.162425
    4.300000    0.254572    0.290927    0.167012
    4.400000    0.299210    0.350809    0.190819
    4.500000    0.300979    0.423330    0.231993
    4.600000    0.275276    0.548169    0.278295
    4.700000    0.242446    0.451842    0.251903
    4.800000    0.254071    0.408448    0.234108
    4.900000    0.411900    0.586038    0.313071
    5.000000    0.431602    0.661335    0.442883
    5.100000    0.399796    0.739323    0.506406
    5.200000    0.473730    0.802253    0.515520
    5.300000    0.574866    0.777029    0.639632
    5.400000    0.657397    0.779532    0.786627
    5.500000    0.714915    0.798927    0.802148
    5.600000    0.875236    0.948796    0.876400
    5.700000    1.232672    1.272065    1.153244
    5.800000    1.618999    1.483925    1.353082
    5.900000    1.855370    1.957164    1.755652
    6.000000    2.231514    2.537728    2.218530
    6.100000    2.492225    2.748256    2.261106
    6.200000    2.220177    2.690375    2.087795
    6.300000    2.287865    2.433802    2.013210
    6.400000    2.689402    2.252701    2.029743
    6.500000    3.056553    2.941353    2.445817
    6.600000    3.604583    3.783312    3.091937
    6.700000    3.281205    3.522226    2.950116
    6.800000    3.271388    2.951368    2.971359
    6.900000    4.015026    2.597838    3.128657
    7.000000    4.370922    2.946834    3.137872
    7.100000    4.449227    3.665285    3.337248
    7.200000    4.917888    4.750123    4.266015
    7.300000    4.968394    5.030064    4.930177
    7.400000    4.191171    4.474926    5.382528
    7.500000    3.258163    3.908474    4.903458
    7.600000    2.523958    3.572521    3.325966
    7.700000    2.247329    3.015661    2.532226
    7.800000    2.436514    2.305454    2.370479
    7.900000    2.007835    1.724283    2.298945
    8.000000    1.903802    1.626016    2.177309
    8.100000    2.160729    1.768400    2.044270
    8.200000    2.016604    1.604304    1.893389
    8.300000    2.017644    1.501276    1.993991
    8.400000    2.110671    1.485456    2.281249
    8.500000    2.211462    1.565600    2.391070
    8.600000    2.162778    1.669655    2.550760
    8.700000    1.934204    1.791634    2.516452
    8.800000    1.851417    1.759188    2.128239
    8.900000    2.038229    1.699215    1.920573
    9.000000    1.965320    1.762597    1.778631
    9.100000    1.676864    1.659117    1.699304
    9.200000    1.649537    1.577121    1.668684
    9.300000    1.583459    1.508947    1.682970
    9.400000    1.381806    1.558318    1.656155
    9.500000    1.299443    1.609985    1.572662
    9.600000    1.256569    1.379656    1.461351
    9.700000    1.269766    1.174463    1.462716
    9.800000    1.278662    1.109034    1.452039
    9.900000    1.169434    1.063080    1.260497
   10.000000    1.111488    1.010490    1.060699
   10.100000    1.077163    0.930907    0.998285
   10.200000    0.994940    0.910553    0.938575
   10.300000    0.887385    0.918785    0.821558
   10.400000    0.817543    0.859984    0.744466
   10.500000    0.777879    0.845076    0.724019
   10.600000    0.731390    0.848403    0.729669
   10.700000    0.680858    0.807616    0.723980
   10.800000    0.682099    0.829627    0.690385
   10.900000    0.692251    0.818512    0.689012
   11.000000    0.677745    0.738663    0.708715
   11.100000    0.687874    0.724834    0.671524
   11.200000    0.670042    0.758697    0.672035
   11.300000    0.641662    0.801815    0.720029
   11.400000    0.617184    0.805940    0.746547
   11.500000    0.687935    0.827127    0.811224
   11.600000    0.957024    1.014091    0.984952
   11.700000    1.050620    1.125081    1.039070
   11.800000    0.727740    0.880292    0.851041
   11.900000    0.649026    0.743590    0.810691
   12.000000    0.659514    0.730932    0.785196
   12.100000    0.752937    0.767145    0.780460
   12.200000    0.797186    0.837774    0.882152
   12.300000    0.808409    0.909078    0.965333
   12.400000    0.765512    0.875703    0.787120
   12.500000    0.773163    0.926669    0.694851
   13.000000    0.872058    0.845499    0.781149
   13.500000    0.930226    0.795124    0.989713
   14.000000    1.036121    0.908606    1.003416
   14.500000    0.961414    0.886168    1.039693
   15.000000    0.919893    0.956620    0.898262
   15.500000    1.000994    1.084620    0.970639
   16.000000    1.096537    1.011269    1.223235
   16.500000    1.166572    1.129152    1.072747
   17.000000    1.159162    1.114845    1.080884
   17.500000    1.073502    1.115782    1.101897
   18.000000    1.119168    1.161731    1.068555
   18.500000    1.159217    1.110645    1.086023
   19.000000    1.066337    1.027594    1.123661
   19.500000    1.151977    1.143996    1.143865
   20.000000    1.275672    1.155637    1.225670
   20.500000    1.126627    1.207087    1.313181
   21.000000    1.294354    1.422998    1.260622
   21.500000    1.235854    1.176858    1.159843
   22.000000    1.194567    1.297450    1.281478
   22.500000    0.994914    1.034482    0.982459
   23.000000    0.895609    0.904660    0.872359
   23.500000    0.767599    0.790881    0.707189
```

Every transition under 30 eV was moved up by the 1.269 eV that brings the gap to HSE06's, with its dipole kept, and ε₁ was found again. That takes the mean static permittivity from 2.68 to 2.48, with principal values from 2.43 to 2.51.

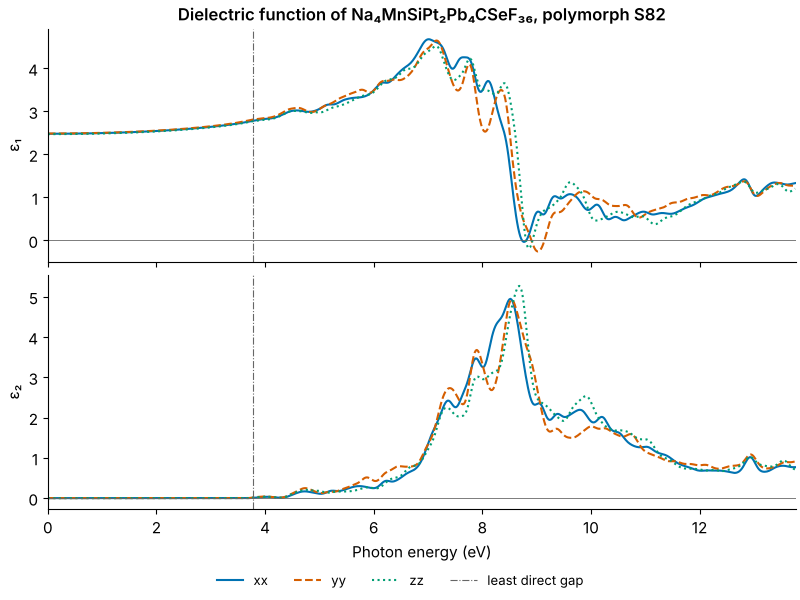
The real (top) and imaginary (bottom) diagonal parts of the dielectric tensor from independent transitions in r²SCAN+rVV10+U, moved up by 1.27 eV to HSE06's gap, smoothed by 0.05 eV.

The table gives the tensor that results, in the axes above, each value as a mean over 0.02 eV. The complex index is n + ik = √ε, the absorption coefficient is α = 4πk/λ, and the reflectance face on is |(√ε − 1)/(√ε + 1)|². In the table n, k and α are those of the mean of the tensor's diagonal, and R is the mean over its three principal polarisations.

| Energy (eV) | ε₁ xx | ε₁ yy | ε₁ zz | ε₁ xy | ε₁ xz | ε₁ yz | ε₂ xx | ε₂ yy | ε₂ zz | ε₂ xy | ε₂ xz | ε₂ yz | n | k | α (1/µm) | R (%) |
| --- | --- | --- | --- | --- | --- | --- | --- | --- | --- | --- | --- | --- | --- | --- | --- | --- |
| 0.0 | 2.48 | 2.48 | 2.47 | -0.02 | 0.03 | 0.03 | 0.00 | 0.00 | 0.00 | 0.00 | 0.00 | 0.00 | 1.574 | 0.000 | 0.00 | 5.0 |
| 0.5 | 2.48 | 2.49 | 2.47 | -0.02 | 0.03 | 0.03 | 0.00 | 0.00 | 0.00 | 0.00 | 0.00 | 0.00 | 1.575 | 0.000 | 0.00 | 5.0 |
| 1.0 | 2.49 | 2.50 | 2.48 | -0.02 | 0.03 | 0.03 | 0.00 | 0.00 | 0.00 | 0.00 | 0.00 | 0.00 | 1.579 | 0.000 | 0.00 | 5.0 |
| 1.5 | 2.51 | 2.52 | 2.50 | -0.02 | 0.03 | 0.03 | 0.00 | 0.00 | 0.00 | 0.00 | 0.00 | 0.00 | 1.585 | 0.000 | 0.00 | 5.1 |
| 2.0 | 2.54 | 2.55 | 2.53 | -0.02 | 0.03 | 0.03 | 0.00 | 0.00 | 0.00 | 0.00 | 0.00 | 0.00 | 1.594 | 0.000 | 0.00 | 5.3 |
| 2.5 | 2.58 | 2.59 | 2.57 | -0.02 | 0.03 | 0.03 | 0.00 | 0.00 | 0.00 | 0.00 | 0.00 | 0.00 | 1.607 | 0.000 | 0.00 | 5.4 |
| 2.8 | 2.61 | 2.63 | 2.60 | -0.02 | 0.03 | 0.03 | 0.00 | 0.00 | 0.00 | 0.00 | 0.00 | 0.00 | 1.617 | 0.000 | 0.00 | 5.6 |
| 2.9 | 2.63 | 2.64 | 2.62 | -0.02 | 0.03 | 0.03 | 0.00 | 0.00 | 0.00 | 0.00 | 0.00 | 0.00 | 1.621 | 0.000 | 0.00 | 5.6 |
| 3.0 | 2.64 | 2.65 | 2.63 | -0.02 | 0.03 | 0.03 | 0.00 | 0.00 | 0.00 | 0.00 | 0.00 | 0.00 | 1.625 | 0.000 | 0.00 | 5.7 |
| 3.1 | 2.65 | 2.67 | 2.64 | -0.02 | 0.03 | 0.04 | 0.00 | 0.00 | 0.00 | 0.00 | 0.00 | 0.00 | 1.629 | 0.000 | 0.00 | 5.7 |
| 3.2 | 2.67 | 2.68 | 2.66 | -0.02 | 0.03 | 0.04 | 0.00 | 0.00 | 0.00 | 0.00 | 0.00 | 0.00 | 1.633 | 0.000 | 0.00 | 5.8 |
| 3.3 | 2.68 | 2.70 | 2.67 | -0.01 | 0.03 | 0.04 | 0.00 | 0.00 | 0.00 | 0.00 | 0.00 | 0.00 | 1.638 | 0.000 | 0.00 | 5.9 |
| 3.4 | 2.70 | 2.72 | 2.69 | -0.01 | 0.03 | 0.04 | 0.00 | 0.00 | 0.00 | 0.00 | 0.00 | 0.00 | 1.644 | 0.000 | 0.00 | 5.9 |
| 3.5 | 2.72 | 2.74 | 2.71 | -0.01 | 0.03 | 0.04 | 0.00 | 0.00 | 0.00 | 0.00 | 0.00 | 0.00 | 1.649 | 0.000 | 0.00 | 6.0 |
| 3.6 | 2.74 | 2.76 | 2.73 | -0.01 | 0.03 | 0.04 | 0.00 | 0.00 | 0.00 | 0.00 | 0.00 | 0.00 | 1.656 | 0.000 | 0.00 | 6.1 |
| 3.7 | 2.76 | 2.79 | 2.75 | -0.01 | 0.03 | 0.04 | 0.00 | 0.00 | 0.00 | 0.00 | 0.00 | 0.00 | 1.664 | 0.000 | 0.00 | 6.2 |
| 3.8 | 2.79 | 2.81 | 2.78 | -0.01 | 0.03 | 0.04 | 0.01 | 0.03 | 0.02 | 0.01 | 0.00 | 0.00 | 1.671 | 0.006 | 0.21 | 6.3 |
| 3.9 | 2.81 | 2.83 | 2.79 | -0.01 | 0.04 | 0.04 | 0.02 | 0.03 | 0.03 | 0.01 | 0.00 | 0.00 | 1.676 | 0.008 | 0.30 | 6.4 |
| 4.0 | 2.83 | 2.84 | 2.81 | -0.01 | 0.04 | 0.04 | 0.03 | 0.04 | 0.03 | 0.01 | 0.01 | 0.01 | 1.681 | 0.011 | 0.45 | 6.5 |
| 4.1 | 2.83 | 2.85 | 2.82 | -0.02 | 0.03 | 0.04 | 0.03 | 0.03 | 0.03 | 0.01 | 0.01 | 0.01 | 1.683 | 0.009 | 0.39 | 6.5 |
| 4.2 | 2.86 | 2.89 | 2.85 | -0.02 | 0.03 | 0.03 | 0.01 | 0.02 | 0.01 | 0.00 | 0.01 | 0.00 | 1.693 | 0.004 | 0.18 | 6.6 |
| 4.3 | 2.91 | 2.95 | 2.90 | -0.02 | 0.02 | 0.03 | 0.01 | 0.01 | 0.01 | 0.00 | 0.00 | 0.00 | 1.709 | 0.002 | 0.10 | 6.8 |
| 4.4 | 2.97 | 3.03 | 2.98 | -0.01 | 0.02 | 0.02 | 0.03 | 0.04 | 0.03 | 0.00 | 0.00 | -0.02 | 1.730 | 0.010 | 0.45 | 7.2 |
| 4.5 | 3.02 | 3.07 | 3.01 | -0.01 | 0.04 | 0.04 | 0.08 | 0.12 | 0.11 | -0.01 | -0.01 | -0.05 | 1.742 | 0.030 | 1.35 | 7.3 |
| 4.6 | 3.02 | 3.09 | 3.01 | 0.00 | 0.05 | 0.09 | 0.14 | 0.17 | 0.16 | -0.02 | 0.02 | -0.04 | 1.744 | 0.045 | 2.09 | 7.4 |
| 4.7 | 3.00 | 3.05 | 3.00 | 0.03 | 0.01 | 0.11 | 0.17 | 0.26 | 0.20 | 0.00 | 0.04 | 0.00 | 1.739 | 0.060 | 2.85 | 7.3 |
| 4.8 | 2.98 | 2.98 | 2.96 | 0.02 | -0.02 | 0.08 | 0.16 | 0.24 | 0.21 | 0.03 | 0.02 | 0.05 | 1.726 | 0.059 | 2.86 | 7.1 |
| 4.9 | 3.00 | 2.98 | 2.97 | 0.01 | -0.04 | 0.04 | 0.13 | 0.17 | 0.18 | 0.03 | -0.03 | 0.04 | 1.729 | 0.046 | 2.29 | 7.2 |
| 5.0 | 3.05 | 3.05 | 2.98 | 0.01 | 0.00 | 0.03 | 0.11 | 0.12 | 0.19 | 0.02 | -0.07 | 0.01 | 1.739 | 0.040 | 2.03 | 7.3 |
| 5.1 | 3.14 | 3.14 | 2.99 | 0.03 | 0.03 | 0.04 | 0.12 | 0.13 | 0.14 | 0.04 | -0.07 | -0.01 | 1.758 | 0.037 | 1.89 | 7.6 |
| 5.2 | 3.16 | 3.17 | 3.07 | 0.00 | 0.05 | 0.07 | 0.19 | 0.16 | 0.14 | 0.08 | -0.08 | -0.04 | 1.771 | 0.046 | 2.43 | 7.8 |
| 5.3 | 3.16 | 3.25 | 3.11 | -0.04 | 0.08 | 0.13 | 0.18 | 0.15 | 0.16 | 0.04 | -0.06 | 0.00 | 1.781 | 0.046 | 2.48 | 7.9 |
| 5.4 | 3.24 | 3.32 | 3.14 | 0.02 | 0.09 | 0.10 | 0.18 | 0.21 | 0.16 | 0.03 | -0.04 | 0.05 | 1.799 | 0.051 | 2.80 | 8.2 |
| 5.5 | 3.29 | 3.37 | 3.19 | 0.01 | 0.10 | 0.08 | 0.23 | 0.25 | 0.16 | 0.09 | -0.02 | 0.05 | 1.812 | 0.060 | 3.33 | 8.4 |
| 5.6 | 3.31 | 3.43 | 3.25 | -0.02 | 0.10 | 0.07 | 0.27 | 0.32 | 0.17 | 0.09 | -0.01 | 0.06 | 1.826 | 0.070 | 3.96 | 8.6 |
| 5.7 | 3.32 | 3.46 | 3.31 | -0.01 | 0.08 | 0.03 | 0.30 | 0.36 | 0.20 | 0.10 | 0.01 | 0.05 | 1.836 | 0.078 | 4.51 | 8.8 |
| 5.8 | 3.33 | 3.52 | 3.37 | -0.05 | 0.07 | 0.05 | 0.29 | 0.48 | 0.25 | 0.16 | -0.01 | 0.00 | 1.848 | 0.092 | 5.42 | 9.0 |
| 5.9 | 3.38 | 3.42 | 3.38 | -0.13 | 0.09 | 0.11 | 0.26 | 0.53 | 0.28 | 0.13 | -0.01 | 0.03 | 1.845 | 0.097 | 5.79 | 8.9 |
| 6.0 | 3.48 | 3.46 | 3.44 | -0.12 | 0.08 | 0.09 | 0.24 | 0.41 | 0.24 | 0.08 | 0.01 | 0.09 | 1.861 | 0.080 | 4.86 | 9.1 |
| 6.1 | 3.64 | 3.66 | 3.58 | -0.13 | 0.05 | 0.04 | 0.29 | 0.45 | 0.24 | 0.10 | 0.00 | 0.11 | 1.906 | 0.085 | 5.28 | 9.8 |
| 6.2 | 3.67 | 3.72 | 3.71 | -0.19 | 0.06 | -0.04 | 0.45 | 0.63 | 0.36 | 0.06 | -0.06 | 0.09 | 1.928 | 0.124 | 7.80 | 10.2 |
| 6.3 | 3.67 | 3.71 | 3.74 | -0.16 | 0.14 | -0.05 | 0.41 | 0.67 | 0.47 | -0.03 | -0.07 | -0.01 | 1.930 | 0.134 | 8.56 | 10.3 |
| 6.4 | 3.82 | 3.75 | 3.77 | -0.07 | 0.18 | 0.03 | 0.42 | 0.78 | 0.51 | -0.04 | -0.01 | -0.07 | 1.949 | 0.147 | 9.51 | 10.6 |
| 6.5 | 3.95 | 3.71 | 3.89 | -0.03 | 0.20 | 0.08 | 0.50 | 0.79 | 0.54 | 0.03 | 0.04 | -0.03 | 1.968 | 0.155 | 10.21 | 10.9 |
| 6.6 | 4.04 | 3.79 | 4.00 | -0.06 | 0.17 | 0.07 | 0.61 | 0.78 | 0.71 | 0.13 | 0.12 | -0.03 | 1.994 | 0.175 | 11.73 | 11.3 |
| 6.7 | 4.14 | 3.91 | 3.98 | -0.17 | 0.07 | 0.11 | 0.67 | 0.78 | 0.79 | 0.13 | 0.15 | -0.04 | 2.011 | 0.186 | 12.61 | 11.6 |
| 6.8 | 4.33 | 4.12 | 4.09 | -0.20 | -0.01 | 0.16 | 0.75 | 0.82 | 0.81 | 0.10 | 0.10 | -0.04 | 2.054 | 0.194 | 13.35 | 12.3 |
| 6.9 | 4.57 | 4.38 | 4.30 | -0.27 | -0.02 | 0.23 | 0.96 | 1.06 | 0.95 | 0.08 | -0.01 | 0.04 | 2.115 | 0.234 | 16.39 | 13.3 |
| 7.0 | 4.70 | 4.45 | 4.38 | -0.30 | 0.04 | 0.18 | 1.36 | 1.34 | 1.22 | -0.02 | -0.05 | 0.17 | 2.146 | 0.305 | 21.61 | 14.0 |
| 7.1 | 4.63 | 4.61 | 4.50 | -0.22 | 0.05 | 0.10 | 1.69 | 1.59 | 1.43 | -0.06 | -0.09 | 0.17 | 2.170 | 0.362 | 26.07 | 14.7 |
| 7.2 | 4.59 | 4.67 | 4.53 | -0.21 | 0.16 | 0.05 | 1.96 | 2.15 | 1.94 | 0.00 | -0.19 | 0.21 | 2.193 | 0.460 | 33.58 | 15.7 |
| 7.3 | 4.44 | 4.29 | 4.12 | -0.31 | 0.42 | -0.11 | 2.35 | 2.63 | 2.26 | 0.02 | -0.12 | 0.11 | 2.144 | 0.563 | 41.63 | 16.0 |
| 7.4 | 4.00 | 3.84 | 3.78 | -0.42 | 0.44 | 0.02 | 2.46 | 2.76 | 2.24 | -0.08 | 0.20 | -0.09 | 2.059 | 0.604 | 45.29 | 15.3 |
| 7.5 | 4.00 | 3.49 | 3.70 | -0.40 | 0.21 | 0.22 | 2.18 | 2.63 | 2.03 | -0.24 | 0.26 | 0.05 | 2.013 | 0.566 | 43.05 | 14.3 |
| 7.6 | 4.29 | 3.47 | 3.83 | -0.35 | 0.27 | 0.04 | 2.45 | 2.35 | 2.04 | -0.28 | 0.19 | 0.28 | 2.044 | 0.558 | 42.97 | 14.6 |
| 7.7 | 4.24 | 3.98 | 4.07 | -0.43 | 0.29 | -0.18 | 2.75 | 2.31 | 2.04 | -0.41 | 0.36 | 0.04 | 2.101 | 0.563 | 43.94 | 15.3 |
| 7.8 | 4.22 | 4.17 | 4.32 | -0.30 | 0.09 | 0.02 | 3.27 | 3.30 | 2.72 | -0.75 | 0.52 | -0.15 | 2.177 | 0.711 | 56.23 | 17.8 |
| 7.9 | 3.55 | 3.18 | 3.69 | 0.22 | -0.10 | 0.15 | 3.56 | 3.80 | 3.09 | -0.85 | 0.32 | -0.12 | 2.048 | 0.850 | 68.04 | 18.4 |
| 8.0 | 3.41 | 2.53 | 3.50 | 0.62 | 0.12 | 0.27 | 3.16 | 3.35 | 2.92 | -0.44 | 0.29 | -0.09 | 1.948 | 0.807 | 65.41 | 17.1 |
| 8.1 | 3.81 | 2.52 | 3.50 | 0.49 | 0.01 | 0.37 | 3.49 | 2.78 | 3.01 | 0.12 | 0.67 | 0.04 | 1.973 | 0.784 | 64.36 | 16.6 |
| 8.2 | 3.47 | 3.07 | 3.40 | -0.03 | -0.60 | 0.41 | 4.18 | 2.62 | 3.14 | 0.20 | 0.59 | 0.13 | 1.999 | 0.828 | 68.83 | 17.6 |
| 8.3 | 2.90 | 3.49 | 3.42 | -0.19 | -0.64 | 0.58 | 4.41 | 3.14 | 3.14 | -0.19 | 0.02 | 0.33 | 2.013 | 0.885 | 74.48 | 18.5 |
| 8.4 | 2.58 | 3.53 | 3.75 | 0.04 | -0.37 | 0.47 | 4.57 | 4.01 | 3.60 | -0.35 | -0.11 | 0.89 | 2.062 | 0.985 | 83.86 | 20.3 |
| 8.5 | 1.84 | 2.61 | 3.39 | 0.23 | -0.38 | -0.35 | 5.04 | 5.01 | 4.52 | -0.31 | -0.03 | 1.12 | 2.016 | 1.204 | 103.76 | 23.9 |
| 8.6 | 0.70 | 1.33 | 2.60 | 0.39 | -0.53 | -0.86 | 4.75 | 4.82 | 5.05 | -0.17 | -0.31 | 0.41 | 1.824 | 1.336 | 116.47 | 26.1 |
| 8.7 | 0.01 | 0.68 | 1.32 | 0.37 | -0.18 | -0.52 | 3.92 | 4.33 | 5.42 | 0.16 | -0.65 | -0.15 | 1.624 | 1.403 | 123.72 | 27.2 |
| 8.8 | -0.06 | 0.33 | -0.18 | 0.04 | 0.25 | -0.18 | 3.00 | 3.76 | 4.44 | 0.23 | -0.52 | -0.09 | 1.372 | 1.362 | 121.44 | 26.4 |
| 8.9 | 0.27 | 0.02 | -0.16 | -0.08 | 0.35 | -0.18 | 2.35 | 3.46 | 2.97 | 0.05 | -0.20 | -0.04 | 1.219 | 1.201 | 108.38 | 23.3 |
| 9.0 | 0.74 | -0.30 | 0.40 | -0.01 | 0.21 | -0.08 | 2.32 | 2.79 | 2.46 | -0.08 | -0.07 | -0.10 | 1.187 | 1.063 | 96.94 | 20.0 |
| 9.1 | 0.56 | -0.19 | 0.67 | 0.05 | 0.16 | 0.06 | 2.35 | 2.10 | 2.36 | -0.02 | -0.16 | -0.01 | 1.149 | 0.988 | 91.08 | 18.5 |
| 9.2 | 0.71 | 0.25 | 0.74 | 0.02 | 0.29 | -0.04 | 1.91 | 1.63 | 2.28 | -0.01 | -0.24 | 0.14 | 1.137 | 0.852 | 79.46 | 14.4 |
| 9.3 | 1.07 | 0.66 | 0.81 | 0.00 | 0.53 | -0.10 | 1.99 | 1.69 | 2.11 | -0.03 | -0.12 | 0.01 | 1.215 | 0.794 | 74.81 | 12.9 |
| 9.4 | 0.97 | 0.64 | 0.93 | 0.03 | 0.53 | 0.02 | 2.13 | 1.74 | 2.00 | -0.06 | 0.18 | 0.00 | 1.221 | 0.802 | 76.42 | 13.1 |
| 9.5 | 1.00 | 0.71 | 1.14 | 0.03 | 0.41 | 0.02 | 1.98 | 1.54 | 1.87 | 0.01 | 0.33 | 0.10 | 1.222 | 0.736 | 70.88 | 11.2 |
| 9.6 | 1.09 | 0.89 | 1.40 | -0.02 | 0.27 | -0.03 | 2.06 | 1.50 | 2.10 | -0.03 | 0.39 | 0.10 | 1.289 | 0.731 | 71.10 | 10.8 |
| 9.7 | 1.05 | 1.04 | 1.29 | 0.04 | 0.20 | -0.01 | 2.14 | 1.49 | 2.32 | -0.02 | 0.42 | 0.07 | 1.306 | 0.761 | 74.82 | 11.3 |
| 9.8 | 0.92 | 1.14 | 1.17 | -0.05 | 0.05 | -0.01 | 2.22 | 1.60 | 2.43 | 0.03 | 0.52 | 0.16 | 1.308 | 0.797 | 79.17 | 12.1 |
| 9.9 | 0.70 | 1.15 | 0.93 | -0.09 | -0.21 | -0.10 | 2.10 | 1.70 | 2.57 | -0.09 | 0.38 | 0.16 | 1.274 | 0.834 | 83.65 | 13.1 |
| 10.0 | 0.72 | 1.05 | 0.51 | 0.04 | -0.14 | -0.18 | 1.88 | 1.81 | 2.41 | -0.12 | 0.11 | 0.07 | 1.210 | 0.839 | 85.07 | 13.5 |
| 10.1 | 0.87 | 0.95 | 0.45 | 0.06 | 0.05 | -0.06 | 1.89 | 1.73 | 2.06 | -0.03 | 0.18 | -0.07 | 1.182 | 0.800 | 81.91 | 12.5 |
| 10.2 | 0.72 | 0.97 | 0.49 | 0.00 | -0.07 | 0.07 | 2.07 | 1.73 | 1.88 | 0.06 | 0.26 | 0.02 | 1.173 | 0.806 | 83.36 | 12.7 |
| 10.3 | 0.45 | 0.85 | 0.56 | -0.14 | -0.10 | 0.08 | 1.86 | 1.73 | 1.75 | -0.04 | 0.14 | 0.10 | 1.119 | 0.794 | 82.93 | 12.8 |
| 10.4 | 0.54 | 0.80 | 0.63 | -0.06 | -0.02 | 0.09 | 1.65 | 1.62 | 1.68 | -0.11 | 0.13 | 0.20 | 1.102 | 0.748 | 78.79 | 11.5 |
| 10.5 | 0.55 | 0.79 | 0.68 | -0.06 | 0.00 | -0.02 | 1.65 | 1.56 | 1.69 | -0.09 | 0.17 | 0.28 | 1.105 | 0.740 | 78.73 | 11.2 |
| 10.6 | 0.44 | 0.82 | 0.63 | -0.08 | -0.03 | -0.09 | 1.51 | 1.51 | 1.68 | -0.14 | 0.20 | 0.27 | 1.078 | 0.726 | 78.05 | 11.0 |
| 10.7 | 0.52 | 0.81 | 0.58 | -0.05 | -0.06 | -0.16 | 1.35 | 1.60 | 1.64 | -0.20 | 0.19 | 0.29 | 1.071 | 0.716 | 77.65 | 10.7 |
| 10.8 | 0.59 | 0.58 | 0.53 | 0.03 | -0.05 | -0.27 | 1.29 | 1.56 | 1.53 | -0.21 | 0.14 | 0.25 | 1.031 | 0.707 | 77.34 | 10.9 |
| 10.9 | 0.65 | 0.51 | 0.57 | 0.06 | 0.04 | -0.34 | 1.25 | 1.30 | 1.45 | -0.18 | 0.17 | 0.14 | 1.008 | 0.662 | 73.15 | 10.2 |
| 11.0 | 0.68 | 0.61 | 0.56 | 0.09 | 0.01 | -0.29 | 1.28 | 1.15 | 1.47 | -0.17 | 0.32 | 0.03 | 1.013 | 0.642 | 71.54 | 9.6 |
| 11.1 | 0.60 | 0.68 | 0.41 | 0.11 | -0.16 | -0.25 | 1.25 | 1.09 | 1.41 | -0.13 | 0.33 | 0.04 | 0.984 | 0.636 | 71.55 | 9.7 |
| 11.2 | 0.61 | 0.72 | 0.36 | 0.10 | -0.22 | -0.29 | 1.14 | 1.04 | 1.18 | -0.11 | 0.22 | 0.02 | 0.953 | 0.588 | 66.78 | 9.1 |
| 11.3 | 0.64 | 0.75 | 0.47 | 0.11 | -0.19 | -0.27 | 1.10 | 0.99 | 1.02 | -0.10 | 0.16 | -0.08 | 0.956 | 0.543 | 62.18 | 8.0 |
| 11.4 | 0.62 | 0.81 | 0.54 | 0.09 | -0.17 | -0.18 | 1.06 | 0.91 | 0.98 | -0.09 | 0.17 | -0.10 | 0.960 | 0.513 | 59.25 | 6.9 |
| 11.5 | 0.61 | 0.89 | 0.56 | 0.11 | -0.22 | -0.15 | 0.96 | 0.92 | 0.91 | -0.11 | 0.16 | -0.07 | 0.959 | 0.485 | 56.49 | 6.4 |
| 11.6 | 0.67 | 0.88 | 0.63 | 0.14 | -0.21 | -0.15 | 0.86 | 0.91 | 0.79 | -0.08 | 0.11 | -0.07 | 0.960 | 0.445 | 52.28 | 5.5 |
| 11.7 | 0.73 | 0.92 | 0.74 | 0.13 | -0.19 | -0.14 | 0.80 | 0.85 | 0.74 | -0.06 | 0.11 | -0.06 | 0.981 | 0.405 | 48.07 | 4.5 |
| 11.8 | 0.78 | 0.98 | 0.83 | 0.12 | -0.20 | -0.14 | 0.77 | 0.85 | 0.73 | -0.06 | 0.10 | -0.07 | 1.008 | 0.389 | 46.49 | 4.0 |
| 11.9 | 0.83 | 0.99 | 0.89 | 0.12 | -0.20 | -0.12 | 0.71 | 0.83 | 0.73 | -0.06 | 0.10 | -0.09 | 1.019 | 0.372 | 44.88 | 3.6 |
| 12.0 | 0.91 | 1.04 | 0.92 | 0.13 | -0.22 | -0.08 | 0.68 | 0.81 | 0.72 | -0.05 | 0.10 | -0.08 | 1.041 | 0.352 | 42.83 | 3.2 |
| 12.1 | 0.99 | 1.06 | 0.98 | 0.13 | -0.24 | -0.08 | 0.69 | 0.84 | 0.68 | -0.05 | 0.08 | -0.05 | 1.063 | 0.346 | 42.40 | 3.2 |
| 12.2 | 1.02 | 1.04 | 1.05 | 0.14 | -0.25 | -0.09 | 0.69 | 0.79 | 0.69 | -0.05 | 0.07 | -0.03 | 1.072 | 0.338 | 41.78 | 3.1 |
| 12.3 | 1.06 | 1.10 | 1.07 | 0.16 | -0.27 | -0.12 | 0.68 | 0.73 | 0.70 | -0.05 | 0.04 | -0.03 | 1.089 | 0.324 | 40.40 | 2.9 |
| 12.4 | 1.09 | 1.19 | 1.13 | 0.17 | -0.28 | -0.13 | 0.68 | 0.73 | 0.66 | -0.02 | 0.00 | -0.03 | 1.110 | 0.311 | 39.04 | 2.8 |
| 12.5 | 1.12 | 1.25 | 1.22 | 0.16 | -0.27 | -0.15 | 0.67 | 0.78 | 0.69 | -0.02 | -0.03 | -0.04 | 1.138 | 0.312 | 39.58 | 2.8 |
| 12.6 | 1.18 | 1.26 | 1.26 | 0.20 | -0.28 | -0.18 | 0.63 | 0.80 | 0.73 | -0.03 | -0.04 | -0.05 | 1.153 | 0.312 | 39.86 | 2.9 |
| 12.7 | 1.30 | 1.29 | 1.32 | 0.24 | -0.31 | -0.22 | 0.63 | 0.81 | 0.76 | 0.00 | -0.08 | -0.08 | 1.183 | 0.310 | 39.86 | 3.0 |
| 12.8 | 1.44 | 1.39 | 1.38 | 0.34 | -0.36 | -0.28 | 0.75 | 0.87 | 0.85 | 0.09 | -0.17 | -0.17 | 1.232 | 0.335 | 43.42 | 3.6 |
| 12.9 | 1.35 | 1.33 | 1.31 | 0.24 | -0.25 | -0.19 | 1.05 | 1.09 | 1.04 | 0.36 | -0.38 | -0.38 | 1.232 | 0.431 | 56.37 | 4.7 |
| 13.0 | 1.00 | 1.04 | 1.09 | -0.07 | 0.03 | 0.07 | 0.95 | 1.06 | 0.97 | 0.28 | -0.32 | -0.32 | 1.114 | 0.445 | 58.65 | 4.8 |
| 13.1 | 1.08 | 1.03 | 1.13 | -0.03 | 0.02 | 0.07 | 0.67 | 0.81 | 0.82 | 0.08 | -0.15 | -0.16 | 1.097 | 0.351 | 46.55 | 3.1 |
| 13.2 | 1.22 | 1.16 | 1.18 | 0.03 | -0.01 | 0.03 | 0.65 | 0.73 | 0.81 | 0.09 | -0.15 | -0.14 | 1.135 | 0.321 | 42.94 | 2.7 |
| 13.3 | 1.33 | 1.26 | 1.22 | 0.03 | 0.02 | 0.02 | 0.68 | 0.74 | 0.78 | 0.11 | -0.12 | -0.13 | 1.170 | 0.314 | 42.32 | 2.7 |
| 13.4 | 1.35 | 1.32 | 1.30 | 0.01 | -0.01 | -0.03 | 0.77 | 0.78 | 0.80 | 0.13 | -0.06 | -0.13 | 1.196 | 0.328 | 44.51 | 3.0 |
| 13.5 | 1.32 | 1.34 | 1.31 | -0.01 | -0.06 | -0.02 | 0.81 | 0.87 | 0.93 | 0.14 | -0.09 | -0.25 | 1.207 | 0.360 | 49.24 | 3.5 |
| 13.6 | 1.29 | 1.28 | 1.13 | -0.09 | -0.02 | 0.15 | 0.80 | 0.90 | 0.93 | 0.13 | -0.14 | -0.26 | 1.172 | 0.374 | 51.54 | 3.8 |
| 13.7 | 1.32 | 1.28 | 1.14 | -0.10 | 0.02 | 0.22 | 0.76 | 0.88 | 0.74 | 0.03 | -0.08 | -0.11 | 1.167 | 0.340 | 47.25 | 3.2 |
| 14.0 | 1.41 | 1.29 | 1.35 | -0.06 | 0.03 | 0.14 | 0.77 | 0.77 | 0.86 | 0.04 | -0.11 | 0.00 | 1.208 | 0.330 | 46.89 | 3.1 |
| 14.5 | 1.36 | 1.27 | 1.41 | 0.06 | 0.09 | 0.04 | 0.94 | 0.87 | 0.89 | -0.13 | 0.00 | 0.06 | 1.218 | 0.369 | 54.29 | 3.7 |
| 15.0 | 1.43 | 1.46 | 1.42 | 0.03 | 0.02 | 0.03 | 0.96 | 0.90 | 0.92 | -0.02 | 0.01 | 0.03 | 1.255 | 0.370 | 56.26 | 3.9 |
| 15.5 | 1.28 | 1.34 | 1.28 | 0.01 | -0.03 | 0.02 | 1.01 | 0.91 | 1.02 | 0.03 | 0.03 | -0.08 | 1.210 | 0.404 | 63.42 | 4.1 |
| 16.0 | 1.28 | 1.38 | 1.23 | 0.03 | 0.00 | 0.02 | 0.96 | 0.97 | 0.97 | 0.00 | 0.05 | 0.02 | 1.208 | 0.399 | 64.74 | 4.0 |
| 16.5 | 1.36 | 1.41 | 1.36 | 0.02 | -0.03 | 0.01 | 0.89 | 1.01 | 0.96 | 0.04 | 0.01 | -0.01 | 1.235 | 0.385 | 64.35 | 4.0 |
| 17.0 | 1.34 | 1.33 | 1.43 | -0.05 | -0.06 | 0.01 | 1.12 | 1.06 | 1.01 | 0.00 | 0.00 | -0.01 | 1.245 | 0.428 | 73.67 | 4.7 |
| 17.5 | 1.28 | 1.35 | 1.21 | 0.02 | 0.00 | 0.03 | 1.13 | 1.14 | 1.17 | -0.05 | -0.08 | 0.01 | 1.223 | 0.468 | 83.04 | 5.2 |
| 18.0 | 1.17 | 1.20 | 1.18 | 0.01 | -0.02 | -0.06 | 1.15 | 1.20 | 1.14 | 0.05 | 0.00 | 0.09 | 1.192 | 0.488 | 88.98 | 5.5 |
| 18.5 | 1.10 | 1.16 | 1.15 | -0.02 | 0.01 | -0.04 | 1.05 | 1.13 | 1.08 | -0.01 | -0.05 | 0.00 | 1.164 | 0.467 | 87.48 | 5.0 |
| 19.0 | 1.13 | 1.17 | 1.14 | 0.02 | -0.02 | -0.01 | 1.12 | 1.12 | 1.14 | 0.03 | 0.02 | 0.01 | 1.174 | 0.480 | 92.39 | 5.3 |
| 19.5 | 1.10 | 1.03 | 1.09 | -0.01 | 0.01 | 0.03 | 1.12 | 1.15 | 1.14 | 0.00 | -0.05 | 0.00 | 1.148 | 0.495 | 97.74 | 5.5 |
| 20.0 | 0.99 | 1.03 | 1.02 | 0.00 | -0.02 | 0.02 | 1.09 | 1.07 | 1.11 | 0.01 | -0.05 | 0.05 | 1.118 | 0.487 | 98.77 | 5.3 |
| 20.5 | 1.06 | 1.07 | 1.05 | -0.01 | 0.00 | -0.04 | 1.08 | 1.10 | 1.11 | 0.02 | -0.02 | 0.02 | 1.137 | 0.482 | 100.23 | 5.2 |
| 21.0 | 1.10 | 1.04 | 1.02 | -0.01 | -0.04 | -0.03 | 1.23 | 1.29 | 1.12 | 0.02 | -0.03 | -0.01 | 1.152 | 0.526 | 111.99 | 6.1 |
| 21.5 | 0.83 | 1.00 | 1.04 | -0.08 | 0.04 | -0.03 | 1.24 | 1.13 | 1.27 | -0.03 | 0.00 | -0.04 | 1.119 | 0.543 | 118.22 | 6.5 |
| 22.0 | 0.94 | 0.93 | 0.81 | 0.05 | 0.00 | -0.01 | 1.09 | 1.16 | 1.13 | -0.01 | -0.04 | 0.01 | 1.081 | 0.522 | 116.37 | 6.1 |
| 22.5 | 0.82 | 0.69 | 0.71 | -0.01 | 0.01 | -0.02 | 1.34 | 1.40 | 1.38 | -0.01 | -0.03 | -0.01 | 1.073 | 0.640 | 145.85 | 8.8 |
| 23.0 | 0.55 | 0.61 | 0.63 | 0.01 | 0.04 | 0.03 | 1.28 | 1.32 | 1.27 | 0.00 | -0.06 | -0.01 | 1.005 | 0.643 | 149.87 | 9.3 |
| 23.5 | 0.38 | 0.35 | 0.36 | -0.02 | 0.02 | -0.02 | 0.97 | 1.05 | 1.03 | 0.01 | 0.03 | -0.01 | 0.850 | 0.597 | 142.13 | 10.0 |
| 24.0 | 0.37 | 0.37 | 0.38 | 0.00 | 0.02 | 0.04 | 1.03 | 1.02 | 0.99 | -0.01 | 0.03 | 0.02 | 0.853 | 0.593 | 144.32 | 9.9 |
| 24.5 | 0.36 | 0.37 | 0.31 | 0.02 | -0.01 | 0.01 | 0.82 | 0.86 | 0.79 | 0.02 | 0.00 | 0.00 | 0.788 | 0.523 | 129.85 | 9.2 |
| 25.0 | 0.40 | 0.39 | 0.44 | 0.00 | 0.01 | -0.01 | 0.78 | 0.78 | 0.73 | 0.00 | -0.01 | -0.01 | 0.799 | 0.478 | 121.01 | 7.7 |

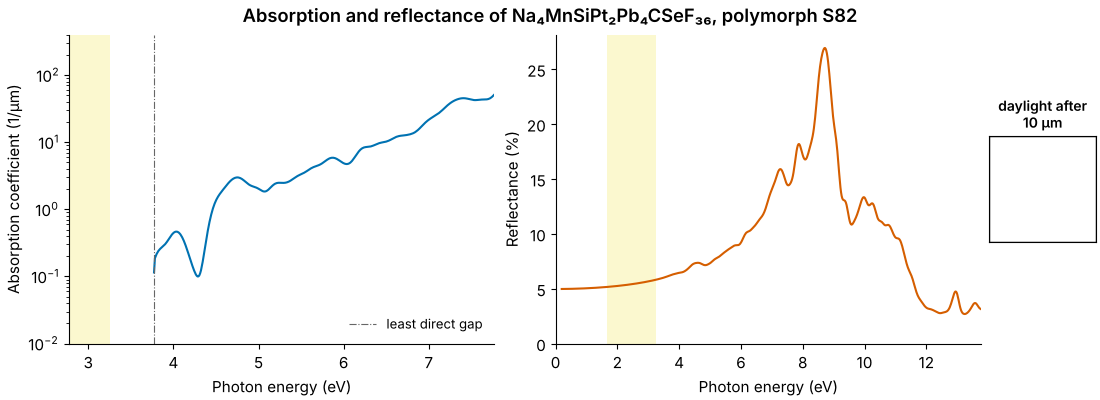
The absorption coefficient of the mean permittivity (left), and the reflectance face on as a mean over polarisations, smoothed by 0.05 eV (middle), moved up by 1.27 eV to HSE06's gap. Yellow marks the visible range. The square is the colour of daylight after 10 µm of the crystal, with no loss to reflection.

Daylight that has passed 10 µm of the crystal has the CIELAB coordinates L* 100, a* 0, b* 0, which is colourless. With no shift it has L* 98, a* -21, b* 85, which is yellow. Daylight and the eye are the CIE's standards, D65 and the observer of 1931. Excitons, which are left out, absorb below the gap, and so could colour it.

These are the most prominent peaks of the mean ε₂ between bands below 14 eV, after smoothing by 0.1 eV. The shares are those of the transitions within 0.25 eV of each, by the shells on which they start and end.

| Energy (eV) | ε₂ | Largest shares |
| --- | --- | --- |
| 8.58 | 4.69 | F p → Pt d 28%, F p → F p 24% and F p → Pb p 13% |
| 12.94 | 0.96 | F p → Pb p 23%, F p → F p 18% and F p → Pt s 12% |


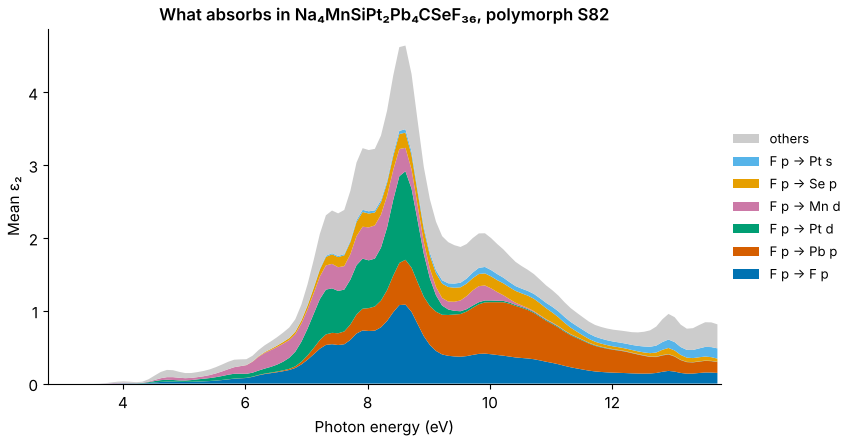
The mean ε₂, moved up by 1.27 eV to HSE06's gap, smoothed by 0.1 eV and split by the shells on which its transitions start and end. The shares are those at the coarser mesh's points, by the states' weights in the atoms' spheres.

#### Energy loss and films

A fast electron loses energy in proportion to −Im(1/ε), which peaks at a plasmon, where ε₁ passes through zero. A peak at which ε₁ stays far from zero comes from transitions between bands, and the main plasmon can lie above the range shown. Local fields, which are left out, move such peaks, and transitions above 30 eV count here only by their static part. The curve is highest near the end of its range, and isn't reliable there, since local fields can damp such a rise strongly and the calculated bands are running out.

A free-standing film of thickness d passes the share |(1 − r²) e^(iδ) / (1 − r² e^(2iδ))|² of the light, with r = (√ε − 1)/(√ε + 1) and δ = 2π √ε d/λ. The table gives it in %, for the mean permittivity.

| Wavelength (nm) | 50 nm | 200 nm | 1000 nm |
| --- | --- | --- | --- |
| 193 | 56.2 | 11.8 | 0.0 |
| 248 | 75.1 | 59.5 | 11.5 |
| 355 | 78.8 | 95.2 | 85.5 |
| 405 | 81.1 | 81.4 | 99.7 |
| 486 | 84.7 | 85.0 | 82.6 |
| 589 | 88.2 | 98.4 | 81.8 |
| 656 | 90.0 | 99.8 | 95.7 |
| 1064 | 95.6 | 82.9 | 99.8 |
| 1550 | 97.9 | 83.1 | 99.7 |
| 2500 | 99.2 | 89.9 | 89.5 |

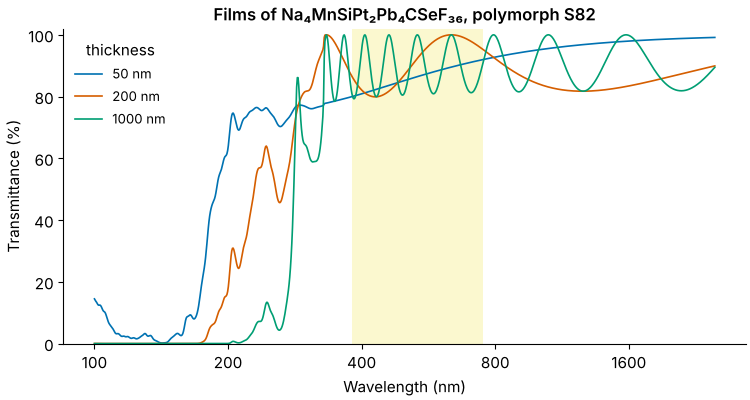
The transmittance of free-standing films of fine grains, with their interference fringes, moved up by 1.27 eV to HSE06's gap. Yellow marks the visible range.

#### Refractive index

Under the gap the principal indices are the roots of the tensor's eigenvalues, and the birefringence is the greatest less the least. The lattice's part, which lowers the index in the infrared, is left out.

| Wavelength (nm) | Least | Middle | Greatest | Mean | Birefringence |
| --- | --- | --- | --- | --- | --- |
| 355 | 1.631 | 1.654 | 1.662 | 1.649 | 0.032 |
| 405 | 1.609 | 1.633 | 1.639 | 1.627 | 0.030 |
| 486 | 1.592 | 1.615 | 1.620 | 1.609 | 0.028 |
| 589 | 1.580 | 1.603 | 1.607 | 1.597 | 0.027 |
| 656 | 1.575 | 1.598 | 1.602 | 1.592 | 0.027 |
| 1064 | 1.564 | 1.587 | 1.591 | 1.581 | 0.026 |
| 1550 | 1.561 | 1.583 | 1.587 | 1.577 | 0.026 |
| 2500 | 1.559 | 1.581 | 1.585 | 1.575 | 0.026 |
| 5000 | 1.558 | 1.581 | 1.584 | 1.574 | 0.026 |

The Abbe number is (n₅₈₉ − 1)/(n₄₈₆ − n₆₅₆) = 0.5968/0.01670 = 36. Infrared phonons and excitons, which are missing, would both lower it.

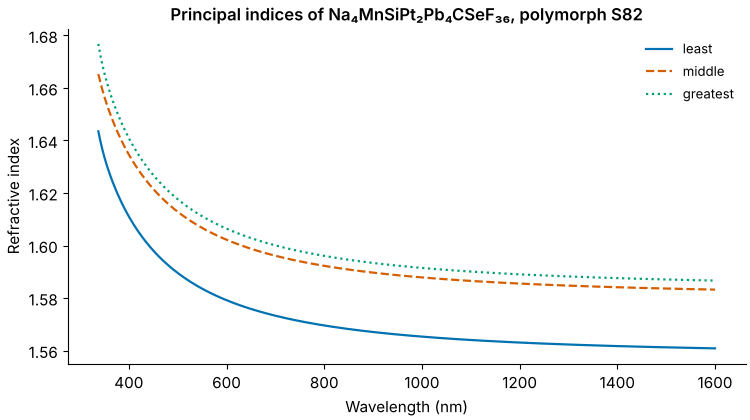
The three principal refractive indices where the crystal doesn't absorb by direct transitions, moved up by 1.27 eV to HSE06's gap. The lattice's part is left out.

Up to 2.83 eV the mean permittivity fits Sellmeier's form n² = 1.6535 + 0.8241 λ²/(λ² − 0.02803), with λ in µm, and misses by 3.8e-05 as a root mean square. From it come the group index, n − λ dn/dλ, and the dispersion of the group velocity, λ³/(2πc²) d²n/dλ². The lattice's part, which turns the dispersion negative in the infrared, is left out.

| Wavelength (nm) | Index | Group index | Dispersion (fs²/mm) |
| --- | --- | --- | --- |
| 486 | 1.609 | 1.687 | 235 |
| 589 | 1.597 | 1.646 | 171 |
| 656 | 1.592 | 1.631 | 146 |
| 1064 | 1.581 | 1.594 | 79 |
| 1550 | 1.577 | 1.583 | 52 |
| 2500 | 1.575 | 1.578 | 32 |

#### As a solar absorber

A film of thickness d with a mirror behind it absorbs the share 1 − exp(−2αd) of each energy in the standard spectrum AM1.5G (ASTM G173, 1000 W/m²), which gives its short-circuit current J. Its dark current is taken as the emission of a perfect absorber with its gap of 3.7720 eV, without spin–orbit coupling, at 300 K: J₀ = 2πq (kT)³ (x² + 2x + 2) exp(−x)/(h³c²) = 2.54e-57 mA/cm², with q the electron's charge and x the gap over kT. So a weak edge lowers the current, and isn't allowed to raise the open-circuit voltage, V = kT ln(J/J₀ + 1)/q. The efficiency is the greatest power on the diode's curve, J × V × the fill factor, over the sunlight's. All the sunlight above the gap would give 0.1 mA/cm² and 0.3%, which is Shockley and Queisser's limit. Defects, reflection and transport are left out.

| Thickness (nm) | J (mA/cm²) | Share of the light above the gap (%) | V (V) | Fill factor | Efficiency (%) |
| --- | --- | --- | --- | --- | --- |
| 50 | 0.00 | 3 | 3.217 | 0.954 | 0.0 |
| 100 | 0.01 | 5 | 3.235 | 0.954 | 0.0 |
| 200 | 0.01 | 10 | 3.252 | 0.954 | 0.0 |
| 500 | 0.02 | 23 | 3.274 | 0.954 | 0.1 |
| 1000 | 0.04 | 41 | 3.288 | 0.954 | 0.1 |
| 2000 | 0.07 | 64 | 3.300 | 0.954 | 0.2 |
| 5000 | 0.10 | 91 | 3.309 | 0.955 | 0.3 |

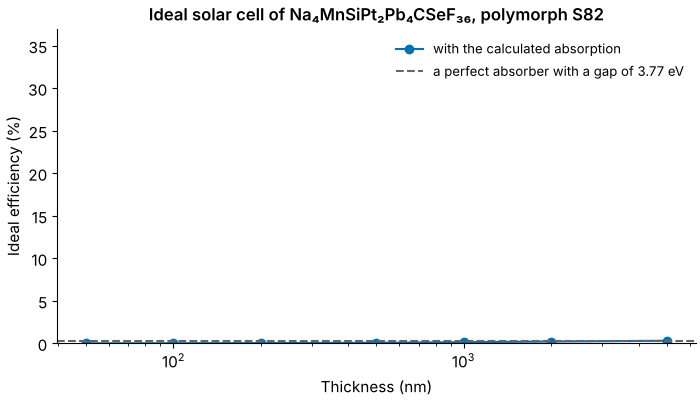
An ideal solar cell's efficiency against the film's thickness, with two passes of the light and a perfect absorber's dark current.

#### Error bars

Each value was found again from the coarser mesh's spectrum, and with the gap raised by its own error bar. Its error bar is the root of the sum of the two changes' squares. That covers the sampling of the Brillouin zone alone. The last column has each value with r²SCAN+rVV10+U's own gap, and so shows how much it hangs on the functional. Neither covers excitons, local fields or the lattice's motion.

|  | Finer mesh | Coarser mesh | Gap raised by its error bar | ± | With no shift |
| --- | --- | --- | --- | --- | --- |
| Mean electronic permittivity after the shift | 2.478 | 2.475 | 2.477 | 0.003 | 2.679 |
| Least principal permittivity | 2.427 | 2.424 | 2.427 | 0.003 | 2.620 |
| Greatest principal permittivity | 2.508 | 2.505 | 2.508 | 0.003 | 2.717 |
| Mean index at 589 nm | 1.5968 | 1.5959 | 1.5968 | 0.0009 | 1.6772 |
| Birefringence at 589 nm without local fields | 0.0273 | 0.0272 | 0.0273 | 0.0002 | 0.0329 |
| Abbe number | 35.7 | 35.8 | 35.7 | 0.1 | – |
| Energy at which absorption first reaches 1 per µm (eV) | 4.461 | 4.472 | 4.462 | 0.011 | 3.238 |
| Absorption 0.5 eV above the least direct gap (1/µm) | 0.10 | 0.05 | 0.10 | 0.05 | 0.07 |
| Absorption 1 eV above the least direct gap (1/µm) | 2.96 | 2.68 | 2.96 | 0.28 | 2.15 |
| Ideal solar efficiency of a 500 nm film (%) | 0.08 | 0.07 | 0.08 | 0.00 | 3.50 |
| Ideal solar efficiency of a 2 µm film (%) | 0.22 | 0.21 | 0.21 | 0.01 | 7.55 |
| Solar limit of a perfect absorber with the same gap (%) | 0.34 | 0.34 | 0.34 | 0.00 | 12.50 |
| Reflectance at 589 nm (%) | 5.28 | 5.27 | 5.28 | 0.01 | 6.40 |

The error bar of HSE06's gaps is the 0.0011 eV between its two meshes, and covers the mesh alone.

#### Limits

The shift rests on HSE06. Another hybrid can give another gap, which the error bars don't cover.

Local fields differ between the axes, so they can change the birefringence by far more than its error bar here. A self-consistent response to a field includes them, and this spectrum doesn't.

Gaussians at a few k-points give the absorption just above the edge as separate bumps, and what they spill under the least direct gap is cut from ε₂ but kept in ε₁. So the onset and any thin film's efficiency are rough.

Transitions within an open shell (d–d or f–f), which are weak but can set a crystal's colour, aren't described by independent electrons. Nor are the multiplets and the pull of a hole left in such a shell, so an edge that starts on one is rough.



Further known sources of error: the limited number of empty bands.

## Carrier masses of Na4MnSiPt2Pb4CSeF36 (S82)

The bands are VASP's, in r²SCAN, with a Hubbard U where the polymorph has one.

The values are those of state S82, which stands for the polymorph.

### The bands

The cell, in Å, is the one relaxed in r²SCAN+rVV10, with 50 atoms. Tensors below are in its Cartesian frame, directions in square brackets are the nearest short multiples of its vectors, within 8°, and k-points are fractions of its reciprocal vectors.

```
    9.0947    -0.0304     0.0163
    2.9262     9.1176    -0.0079
    4.5223     3.0293     8.2357
```

The density was found in r²SCAN+U without spin–orbit coupling, in VASP, with plane waves to 500 eV on a 3×3×3 mesh. rVV10, which serves the forces, is left out. U − J is 2.5 eV on Mn d, as fixed by matching HSE06's moment in this compound. The moments were started parallel, which needn't be the lowest order, and the cell ended with 3.0 μB. That state is kept at every temperature. That parts the two spins' edges by 6 meV for holes and 661 meV for electrons. Once heat disorders the moments both spins would count alike, which can double a band's effective density of states and add up to (k/e) ln 2 to the size of its Seebeck coefficient.

VASP printed these iterations, with the energy, its change and the residuals:

```
       N       E                     dE             d eps       ncg     rms          rms(c)
DAV:   1     0.911004498115E+04    0.91100E+04   -0.18710E+05 18105   0.217E+03
DAV:   2     0.164073360699E+04   -0.74693E+04   -0.69330E+04 18090   0.104E+03
DAV:   3    -0.460863812626E+03   -0.21016E+04   -0.19886E+04 21915   0.521E+02
DAV:   4    -0.799675999325E+03   -0.33881E+03   -0.33128E+03 26700   0.255E+02
DAV:   5    -0.814323558274E+03   -0.14648E+02   -0.14330E+02 25665   0.544E+01
DAV:   6    -0.815411289449E+03   -0.10877E+01   -0.10790E+01 25395   0.140E+01    0.869E+01
DAV:   7    -0.631467320626E+03    0.18394E+03   -0.80851E+01 22770   0.525E+01    0.618E+01
DAV:   8    -0.621620874601E+03    0.98464E+01   -0.62305E+01 27270   0.472E+01    0.464E+01
DAV:   9    -0.622176658769E+03   -0.55578E+00   -0.60992E+00 23370   0.180E+01    0.440E+01
DAV:  10    -0.625681752103E+03   -0.35051E+01   -0.95868E+00 27180   0.260E+01    0.149E+01
DAV:  11    -0.622253218231E+03    0.34285E+01   -0.83435E+00 26565   0.292E+01    0.536E+00
DAV:  12    -0.622312009495E+03   -0.58791E-01   -0.14221E+00 22230   0.390E+00    0.242E+00
DAV:  13    -0.622301510278E+03    0.10499E-01   -0.13965E-01 27585   0.248E+00    0.138E+00
DAV:  14    -0.622297587371E+03    0.39229E-02   -0.26365E-02 26640   0.969E-01    0.104E+00
DAV:  15    -0.622298167155E+03   -0.57978E-03   -0.42165E-03 24390   0.473E-01    0.865E-01
DAV:  16    -0.622297710590E+03    0.45657E-03   -0.30086E-03 24585   0.378E-01    0.360E-01
DAV:  17    -0.622297557537E+03    0.15305E-03   -0.10780E-03 22530   0.201E-01    0.215E-01
DAV:  18    -0.622297233930E+03    0.32361E-03   -0.19558E-04 12060   0.206E-01    0.167E-01
DAV:  19    -0.622297089476E+03    0.14445E-03   -0.80520E-04 17850   0.118E-01    0.294E-02
DAV:  20    -0.622297017658E+03    0.71817E-04   -0.10332E-04  9660   0.869E-02    0.208E-02
DAV:  21    -0.622297043627E+03   -0.25969E-04   -0.41982E-05  9660   0.721E-02    0.276E-02
DAV:  22    -0.622297058044E+03   -0.14417E-04   -0.33602E-05  9645   0.470E-02    0.191E-02
DAV:  23    -0.622297072798E+03   -0.14753E-04   -0.21771E-05  9375   0.410E-02    0.128E-02
DAV:  24    -0.622297080426E+03   -0.76281E-05   -0.14405E-05  8865   0.372E-02
   1 F= -.62229708E+03 E0= -.62229708E+03  d E =-.226994-136  mag=     3.0000
```

Transport needs the bands' slopes within a few kT of each edge, which a uniform mesh smooths over where a valley is narrow. So the levels were found on a 6×6×6 mesh. No band bends sharply enough near an edge to need a finer spacing there. The mesh has 112 distinct k-points. 18 valence and 13 conduction levels come within 1.2 eV of the edges, and BoltzTraP2 fitted each by a Fourier series that reaches 95 Å in real space. The density, the levels and the fit took 6009 s on 60 CPUs (AMD EPYC).

These are the levels in eV that VASP returned at those k-points, beginning with the nearest to either edge. V1 is the highest valence level and C1 the lowest conduction level.

| k | V3 | V2 | V1 | C1 | C2 | C3 |
| --- | --- | --- | --- | --- | --- | --- |
| (0.167, 0.5, −0.167) | −0.1334 | −0.1285 | −0.1231 | 2.4107 | 2.6178 | 3.0832 |
| (0.333, 0.5, 0) | −0.1336 | −0.1025 | −0.0927 | 2.4108 | 2.6163 | 3.0902 |
| (0.333, 0.5, −0.167) | −0.1326 | −0.1238 | −0.1176 | 2.4108 | 2.6178 | 3.0885 |
| (0.333, −0.333, −0.167) | −0.1567 | −0.1330 | −0.1322 | 2.4108 | 2.6183 | 3.0884 |
| (0.333, −0.333, 0) | −0.1399 | −0.1224 | −0.1166 | 2.4109 | 2.6170 | 3.0891 |
| (0.5, 0.5, 0) | −0.1309 | −0.1001 | −0.0892 | 2.4109 | 2.6164 | 3.0913 |
| (0, 0.5, 0) | −0.1366 | −0.1147 | −0.1056 | 2.4110 | 2.6162 | 3.0851 |
| (0, 0.5, 0.167) | −0.1375 | −0.1138 | −0.1059 | 2.4110 | 2.6175 | 3.0822 |
| (0, 0.5, 0.333) | −0.1418 | −0.1098 | −0.1040 | 2.4110 | 2.6202 | 3.0755 |
| (0.167, 0.5, 0) | −0.1375 | −0.1093 | −0.1006 | 2.4110 | 2.6162 | 3.0872 |
| (0.167, 0.5, −0.333) | −0.1480 | −0.1222 | −0.1206 | 2.4110 | 2.6204 | 3.0785 |
| (0.5, 0.333, 0) | −0.1350 | −0.1123 | −0.1020 | 2.4110 | 2.6165 | 3.0911 |
| (0.167, −0.333, −0.167) | −0.1456 | −0.1290 | −0.1277 | 2.4111 | 2.6182 | 3.0830 |
| (0.5, 0.5, 0.167) | −0.1322 | −0.1085 | −0.1001 | 2.4111 | 2.6176 | 3.0927 |
| (0, 0.5, 0.5) | −0.1448 | −0.1074 | −0.1023 | 2.4112 | 2.6216 | 3.0718 |
| (0.167, −0.333, −0.333) | −0.1490 | −0.1154 | −0.1114 | 2.4112 | 2.6201 | 3.0786 |
| (0.167, 0.5, 0.167) | −0.1387 | −0.0990 | −0.0912 | 2.4113 | 2.6172 | 3.0876 |
| (0.167, 0.5, 0.5) | −0.1486 | −0.1112 | −0.1082 | 2.4113 | 2.6215 | 3.0783 |
| (0.333, 0.333, −0.167) | −0.1353 | −0.1032 | −0.0935 | 2.4113 | 2.6168 | 3.0868 |
| (0.333, 0.5, −0.333) | −0.1485 | −0.1303 | −0.1301 | 2.4113 | 2.6202 | 3.0884 |
| (0.5, 0.333, 0.167) | −0.1375 | −0.1344 | −0.1320 | 2.4113 | 2.6178 | 3.0947 |
| (0.5, 0.333, −0.167) | −0.1349 | −0.0988 | −0.0895 | 2.4113 | 2.6174 | 3.0899 |
| (0.167, −0.333, 0) | −0.1405 | −0.1264 | −0.1207 | 2.4114 | 2.6167 | 3.0863 |
| (0.333, 0.333, 0) | −0.1364 | −0.1006 | −0.0903 | 2.4114 | 2.6157 | 3.0911 |
| (0.333, 0.5, 0.167) | −0.1351 | −0.0970 | −0.0892 | 2.4114 | 2.6173 | 3.0925 |
| (0.333, −0.333, −0.333) | −0.1583 | −0.1241 | −0.1237 | 2.4114 | 2.6203 | 3.0875 |
| (0.5, 0.167, 0) | −0.1494 | −0.1361 | −0.1328 | 2.4114 | 2.6165 | 3.0892 |
| (0, 0.333, 0.5) | −0.1453 | −0.1086 | −0.1034 | 2.4115 | 2.6204 | 3.0754 |
| (0.167, 0.333, −0.333) | −0.1380 | −0.1265 | −0.1210 | 2.4115 | 2.6188 | 3.0808 |
| (0.167, 0.333, −0.167) | −0.1383 | −0.1102 | −0.1016 | 2.4115 | 2.6162 | 3.0831 |
| (0.167, 0.5, 0.333) | −0.1416 | −0.1014 | −0.0959 | 2.4115 | 2.6199 | 3.0835 |
| (0.167, −0.333, 0.5) | −0.1444 | −0.1011 | −0.0957 | 2.4115 | 2.6206 | 3.0779 |
| (0.333, −0.167, −0.167) | −0.1595 | −0.1338 | −0.1329 | 2.4115 | 2.6176 | 3.0867 |
| (0, 0.333, 0.333) | −0.1461 | −0.1104 | −0.1047 | 2.4116 | 2.6197 | 3.0794 |
| (0, 0.333, −0.333) | −0.1412 | −0.1118 | −0.1055 | 2.4116 | 2.6187 | 3.0768 |
| (0.333, −0.333, 0.167) | −0.1391 | −0.1005 | −0.0926 | 2.4116 | 2.6176 | 3.0900 |
| (0.333, −0.167, 0) | −0.1633 | −0.1385 | −0.1379 | 2.4117 | 2.6168 | 3.0875 |
| (0.5, 0, 0) | −0.1656 | −0.1448 | −0.1439 | 2.4117 | 2.6164 | 3.0878 |
| (0, 0.333, 0.167) | −0.1429 | −0.1129 | −0.1061 | 2.4118 | 2.6175 | 3.0847 |
| (0, 0.333, −0.167) | −0.1396 | −0.1138 | −0.1058 | 2.4118 | 2.6164 | 3.0820 |
| (0.167, 0.333, 0.5) | −0.1497 | −0.1235 | −0.1217 | 2.4119 | 2.6204 | 3.0835 |
| (0.167, −0.333, 0.167) | −0.1427 | −0.1077 | −0.1003 | 2.4119 | 2.6171 | 3.0861 |
| (0.167, −0.333, 0.333) | −0.1421 | −0.0979 | −0.0916 | 2.4119 | 2.6191 | 3.0820 |
| (0.333, 0.333, −0.333) | −0.1363 | −0.1212 | −0.1160 | 2.4119 | 2.6193 | 3.0880 |
| (0.5, 0.167, 0.167) | −0.1642 | −0.1410 | −0.1408 | 2.4119 | 2.6176 | 3.0925 |
| (0.5, 0.167, −0.167) | −0.1445 | −0.1109 | −0.1025 | 2.4119 | 2.6173 | 3.0895 |
| (0.5, 0.5, 0.333) | −0.1368 | −0.1282 | −0.1260 | 2.4119 | 2.6199 | 3.0948 |
| (0, 0.333, 0) | −0.1407 | −0.1133 | −0.1053 | 2.4120 | 2.6158 | 3.0861 |
| (0.167, 0.333, 0) | −0.1403 | −0.0998 | −0.0912 | 2.4120 | 2.6153 | 3.0889 |
| (0.333, 0, −0.167) | −0.1537 | −0.1194 | −0.1108 | 2.4120 | 2.6164 | 3.0866 |
| (0.333, 0.167, −0.167) | −0.1439 | −0.1021 | −0.0916 | 2.4120 | 2.6161 | 3.0866 |
| (0.333, 0.5, 0.333) | −0.1404 | −0.1082 | −0.1043 | 2.4120 | 2.6198 | 3.0930 |
| (0.333, 0.5, 0.5) | −0.1529 | −0.1234 | −0.1230 | 2.4120 | 2.6213 | 3.0904 |
| (0.167, −0.167, −0.333) | −0.1503 | −0.1051 | −0.0980 | 2.4121 | 2.6183 | 3.0825 |
| (0.333, 0.167, 0) | −0.1466 | −0.1210 | −0.1112 | 2.4122 | 2.6155 | 3.0905 |
| (0.333, 0.333, 0.167) | −0.1396 | −0.1154 | −0.1083 | 2.4122 | 2.6171 | 3.0967 |
| (0.333, −0.333, 0.5) | −0.1465 | −0.1061 | −0.1032 | 2.4122 | 2.6209 | 3.0885 |
| (0.333, −0.167, −0.333) | −0.1519 | −0.1117 | −0.1069 | 2.4122 | 2.6191 | 3.0882 |
| (0.167, −0.167, −0.167) | −0.1530 | −0.1223 | −0.1163 | 2.4123 | 2.6169 | 3.0843 |
| (0.333, −0.333, 0.333) | −0.1404 | −0.0947 | −0.0892 | 2.4123 | 2.6195 | 3.0903 |
| (0.5, 0, 0.167) | −0.1591 | −0.1328 | −0.1297 | 2.4123 | 2.6173 | 3.0902 |
| (0.5, 0.333, 0.333) | −0.1567 | −0.1363 | −0.1362 | 2.4123 | 2.6200 | 3.0963 |
| (0.5, 0.333, −0.333) | −0.1381 | −0.1040 | −0.0990 | 2.4123 | 2.6196 | 3.0923 |
| (0.167, 0.333, 0.333) | −0.1482 | −0.1159 | −0.1123 | 2.4124 | 2.6194 | 3.0890 |
| (0.5, 0.5, 0.5) | −0.1490 | −0.1365 | −0.1363 | 2.4124 | 2.6211 | 3.0957 |
| (0, 0.167, 0.5) | −0.1502 | −0.1111 | −0.1059 | 2.4125 | 2.6179 | 3.0812 |
| (0.167, 0.167, −0.333) | −0.1465 | −0.1096 | −0.1026 | 2.4125 | 2.6169 | 3.0827 |
| (0.167, 0.333, 0.167) | −0.1427 | −0.1044 | −0.0976 | 2.4125 | 2.6170 | 3.0921 |
| (0.333, 0, 0) | −0.1600 | −0.1418 | −0.1393 | 2.4125 | 2.6159 | 3.0882 |
| (0.167, 0.167, −0.167) | −0.1475 | −0.1004 | −0.0916 | 2.4127 | 2.6150 | 3.0842 |
| (0.167, −0.167, 0.5) | −0.1488 | −0.0988 | −0.0926 | 2.4127 | 2.6186 | 3.0822 |
| (0.333, 0.167, −0.333) | −0.1444 | −0.1016 | −0.0944 | 2.4127 | 2.6182 | 3.0880 |
| (0.333, 0.333, 0.5) | −0.1449 | −0.1375 | −0.1364 | 2.4127 | 2.6207 | 3.0927 |
| (0.167, 0, −0.333) | −0.1539 | −0.1004 | −0.0927 | 2.4128 | 2.6166 | 3.0843 |
| (0.333, −0.167, 0.167) | −0.1517 | −0.1204 | −0.1154 | 2.4128 | 2.6174 | 3.0904 |
| (0.5, 0.333, 0.5) | −0.1471 | −0.1230 | −0.1225 | 2.4128 | 2.6209 | 3.0952 |
| (0, 0.167, 0.333) | −0.1531 | −0.1103 | −0.1049 | 2.4129 | 2.6177 | 3.0845 |
| (0, 0.167, −0.333) | −0.1479 | −0.1126 | −0.1066 | 2.4129 | 2.6166 | 3.0803 |
| (0.333, 0, −0.333) | −0.1513 | −0.0995 | −0.0920 | 2.4129 | 2.6180 | 3.0889 |
| (0.333, 0.333, 0.333) | −0.1477 | −0.1340 | −0.1323 | 2.4129 | 2.6196 | 3.0970 |
| (0.167, −0.167, 0) | −0.1512 | −0.1331 | −0.1297 | 2.4130 | 2.6160 | 3.0870 |
| (0, 0, 0.5) | −0.1554 | −0.1125 | −0.1075 | 2.4131 | 2.6166 | 3.0831 |
| (0.167, 0.167, 0.5) | −0.1496 | −0.1238 | −0.1204 | 2.4131 | 2.6184 | 3.0863 |
| (0.167, 0, −0.167) | −0.1561 | −0.1069 | −0.0985 | 2.4132 | 2.6153 | 3.0854 |
| (0.333, −0.167, 0.5) | −0.1485 | −0.0957 | −0.0907 | 2.4132 | 2.6197 | 3.0904 |
| (0.5, 0.167, 0.333) | −0.1584 | −0.1258 | −0.1247 | 2.4132 | 2.6196 | 3.0957 |
| (0.5, 0.167, −0.333) | −0.1448 | −0.0966 | −0.0904 | 2.4132 | 2.6192 | 3.0929 |
| (0.167, −0.167, 0.333) | −0.1503 | −0.1070 | −0.1017 | 2.4133 | 2.6175 | 3.0841 |
| (0.333, 0.167, 0.167) | −0.1508 | −0.1453 | −0.1404 | 2.4134 | 2.6169 | 3.0962 |
| (0.167, 0, 0.5) | −0.1551 | −0.1080 | −0.1030 | 2.4135 | 2.6174 | 3.0854 |
| (0.333, −0.167, 0.333) | −0.1483 | −0.0992 | −0.0938 | 2.4135 | 2.6189 | 3.0919 |
| (0, 0, 0.333) | −0.1573 | −0.1107 | −0.1055 | 2.4136 | 2.6160 | 3.0840 |
| (0, 0.167, −0.167) | −0.1498 | −0.1111 | −0.1046 | 2.4136 | 2.6150 | 3.0840 |
| (0.167, 0.167, 0) | −0.1498 | −0.1058 | −0.0980 | 2.4136 | 2.6147 | 3.0908 |
| (0.167, −0.167, 0.167) | −0.1516 | −0.1241 | −0.1190 | 2.4136 | 2.6163 | 3.0873 |
| (0, 0.167, 0.167) | −0.1531 | −0.1120 | −0.1059 | 2.4137 | 2.6162 | 3.0881 |
| (0.5, 0, 0.333) | −0.1537 | −0.1066 | −0.1017 | 2.4137 | 2.6190 | 3.0949 |
| (0.333, 0, 0.167) | −0.1665 | −0.1409 | −0.1399 | 2.4138 | 2.6169 | 3.0926 |
| (0.333, 0.167, 0.5) | −0.1503 | −0.1181 | −0.1156 | 2.4138 | 2.6196 | 3.0925 |
| (0.5, 0.167, 0.5) | −0.1499 | −0.1036 | −0.1002 | 2.4138 | 2.6202 | 3.0957 |
| (0, 0.167, 0) | −0.1513 | −0.1115 | −0.1050 | 2.4140 | 2.6149 | 3.0889 |
| (0.167, 0.167, 0.333) | −0.1556 | −0.1292 | −0.1268 | 2.4140 | 2.6180 | 3.0912 |
| (0.333, 0, 0.5) | −0.1536 | −0.0997 | −0.0949 | 2.4141 | 2.6190 | 3.0920 |
| (0.167, 0, 0) | −0.1586 | −0.1230 | −0.1165 | 2.4142 | 2.6149 | 3.0895 |
| (0.333, 0.167, 0.333) | −0.1577 | −0.1397 | −0.1390 | 2.4142 | 2.6190 | 3.0966 |
| (0.167, 0.167, 0.167) | −0.1531 | −0.1212 | −0.1158 | 2.4143 | 2.6162 | 3.0943 |
| (0.5, 0, 0.5) | −0.1523 | −0.0958 | −0.0912 | 2.4144 | 2.6198 | 3.0969 |
| (0.167, 0, 0.333) | −0.1591 | −0.1228 | −0.1197 | 2.4145 | 2.6170 | 3.0878 |
| (0.333, 0, 0.333) | −0.1604 | −0.1183 | −0.1155 | 2.4145 | 2.6184 | 3.0941 |
| (0, 0, 0.167) | −0.1592 | −0.1102 | −0.1045 | 2.4146 | 2.6149 | 3.0875 |
| (0.167, 0, 0.167) | −0.1598 | −0.1324 | −0.1283 | 2.4149 | 2.6157 | 3.0911 |
| (0, 0, 0) | −0.1597 | −0.1112 | −0.1052 | 2.4153 | 2.6143 | 3.0906 |

BoltzTraP2 returned −0.0872 eV for the valence band's top and 2.4106 eV for the conduction band's bottom. Their difference is a gap of 2.498 eV, against 2.562 eV in the run that relaxed the cell, which had rVV10 and other settings, and no Hubbard term. The gap is left as it is, with no hybrid's correction.

A series can swing between its points, so 40 further k-points beside the edges were calculated and kept out of the fit:

| k | V1 calculated | V1 fitted | C1 calculated | C1 fitted |
| --- | --- | --- | --- | --- |
| (−0.005, −0.493, 0.012) | −0.1057 | −0.1056 | 2.4110 | 2.4110 |
| (0.026, 0.481, 0.009) | −0.1049 | −0.1049 | 2.4111 | 2.4110 |
| (0.016, −0.453, −0.032) | −0.1067 | −0.1064 | 2.4111 | 2.4111 |
| (0.068, 0.462, −0.059) | −0.1061 | −0.1056 | 2.4110 | 2.4110 |
| (−0.005, −0.493, 0.178) | −0.1064 | −0.1065 | 2.4110 | 2.4110 |
| (0.026, 0.481, 0.175) | −0.1027 | −0.1029 | 2.4110 | 2.4111 |
| (0.016, −0.453, 0.135) | −0.1047 | −0.1045 | 2.4111 | 2.4111 |
| (0.068, 0.462, 0.108) | −0.0989 | −0.0992 | 2.4112 | 2.4112 |
| (−0.005, −0.493, 0.345) | −0.1042 | −0.1042 | 2.4110 | 2.4110 |
| (0.026, 0.481, 0.342) | −0.1019 | −0.1017 | 2.4111 | 2.4111 |
| (0.016, −0.453, 0.301) | −0.1029 | −0.1032 | 2.4111 | 2.4111 |
| (0.068, 0.462, 0.274) | −0.0989 | −0.0989 | 2.4113 | 2.4112 |
| (0.162, −0.493, 0.012) | −0.1003 | −0.1002 | 2.4110 | 2.4110 |
| (0.193, 0.481, 0.009) | −0.0966 | −0.0966 | 2.4110 | 2.4110 |
| (0.183, −0.453, −0.032) | −0.1095 | −0.1106 | 2.4108 | 2.4108 |
| (0.235, 0.462, −0.059) | −0.0999 | −0.1012 | 2.4109 | 2.4109 |
| (0.162, −0.493, −0.322) | −0.1207 | −0.1208 | 2.4109 | 2.4110 |
| (0.193, 0.481, −0.325) | −0.1238 | −0.1238 | 2.4110 | 2.4110 |
| (0.183, −0.453, −0.365) | −0.1171 | −0.1170 | 2.4111 | 2.4111 |
| (0.235, 0.462, −0.392) | −0.1241 | −0.1247 | 2.4113 | 2.4113 |
| (0.329, 0.341, 0.012) | −0.0903 | −0.0903 | 2.4114 | 2.4114 |
| (0.359, 0.315, 0.009) | −0.0937 | −0.0944 | 2.4114 | 2.4114 |
| (0.349, 0.381, −0.032) | −0.0887 | −0.0880 | 2.4111 | 2.4111 |
| (0.401, 0.295, −0.059) | −0.0926 | −0.0925 | 2.4112 | 2.4113 |
| (0.329, −0.493, 0.178) | −0.0892 | −0.0893 | 2.4115 | 2.4114 |
| (0.359, 0.481, 0.175) | −0.0919 | −0.0924 | 2.4115 | 2.4114 |
| (0.349, −0.453, 0.135) | −0.0879 | −0.0874 | 2.4112 | 2.4112 |
| (0.401, 0.462, 0.108) | −0.0910 | −0.0908 | 2.4112 | 2.4111 |
| (0.329, −0.326, 0.345) | −0.0893 | −0.0893 | 2.4123 | 2.4124 |
| (0.359, −0.352, 0.342) | −0.0915 | −0.0915 | 2.4122 | 2.4123 |
| (0.349, −0.286, 0.301) | −0.0886 | −0.0882 | 2.4125 | 2.4125 |
| (0.401, −0.371, 0.274) | −0.0904 | −0.0901 | 2.4119 | 2.4119 |
| (0.495, 0.341, −0.155) | −0.0895 | −0.0895 | 2.4113 | 2.4112 |
| (−0.474, 0.315, −0.158) | −0.0906 | −0.0905 | 2.4114 | 2.4113 |
| (−0.484, 0.381, −0.198) | −0.0907 | −0.0904 | 2.4114 | 2.4114 |
| (−0.432, 0.295, −0.226) | −0.0894 | −0.0889 | 2.4119 | 2.4119 |
| (0.495, −0.493, 0.012) | −0.0892 | −0.0892 | 2.4109 | 2.4109 |
| (−0.474, 0.481, 0.009) | −0.0901 | −0.0901 | 2.4109 | 2.4109 |
| (−0.484, −0.453, −0.032) | −0.0913 | −0.0911 | 2.4109 | 2.4109 |
| (−0.432, 0.462, −0.059) | −0.0891 | −0.0884 | 2.4109 | 2.4109 |

Over all the bands, weighted by how near each level is to its edge, the root mean square miss is 0.4 meV. The series overshoots the calculated edges by 2 meV at most.

### Valleys and band edges

A valley is a minimum of a band's distance from the gap. Minima with a barrier of under 15 meV between them count as one valley, which is placed at a point of symmetry if it holds one, and its depth is that of its lowest point. These lie within 0.3 eV of their edge. Copies are those that symmetry makes, less any that are joined in that way, and more copies or bands hold more carriers at the same energy. Each band here holds one electron to a cell, since the two spins are counted apart.

| Carriers | k | Depth (eV) | Copies | Bands |
| --- | --- | --- | --- | --- |
| holes | (0.5, 0.5, 0) | 0.000 | 1 | 1 |
| holes | (0.5, 0, 0.5) | 0.007 | 1 | 1 |
| holes | (0.5, 0.5, 0) | 0.043 | 1 | 2 |
| holes | (0, 0, 0) | 0.085 | 1 | 2 |
| holes | (0.5, 0, 0) | 0.115 | 1 | 2 |
| holes | (0, 0, 0.5) | 0.197 | 1 | 1 |
| holes | (0.5, 0, 0) | 0.201 | 1 | 1 |
| holes | (0.5, 0.5, 0.5) | 0.268 | 1 | 2 |
| electrons | (0.5, 0.5, 0) | 0.000 | 1 | 1 |
| electrons | (0, 0, 0) | 0.204 | 1 | 1 |

The highest valence band is 0.06 eV wide among the calculated points, and the lowest conduction band 0.00 eV.

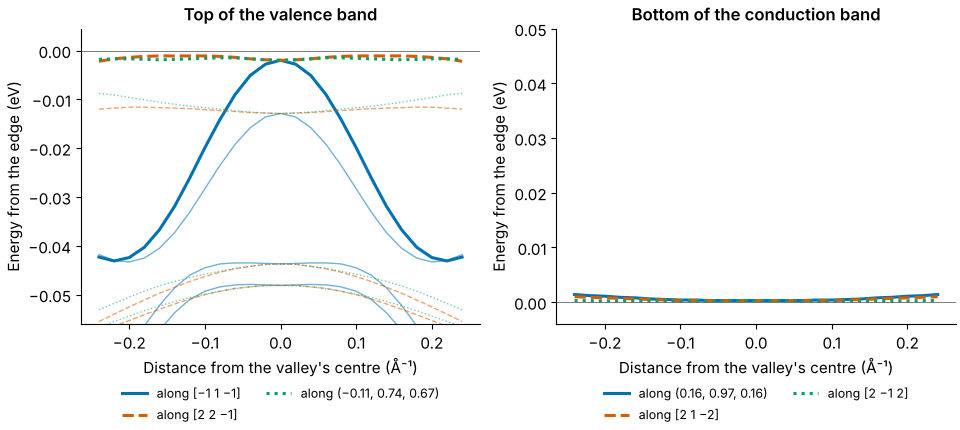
The interpolated bands of Na4MnSiPt2Pb4CSeF36 (S82) near each edge, in r²SCAN+U, along the three principal axes of that side's conductivity. Thick lines are the band at the edge, and thin ones any of the next three that come into view. The two panels have their own scales.

The band at the holes' edge, in eV from that edge, through k = (0.5, 0.5, 0):

| Distance (Å⁻¹) | Along [−1 1 −1] | Along [2 2 −1] | Along (−0.11, 0.74, 0.67) |
| --- | --- | --- | --- |
| −0.24 | −0.0423 | −0.0022 | −0.0018 |
| −0.22 | −0.0431 | −0.0017 | −0.0017 |
| −0.20 | −0.0424 | −0.0014 | −0.0017 |
| −0.18 | −0.0403 | −0.0012 | −0.0018 |
| −0.16 | −0.0367 | −0.0011 | −0.0019 |
| −0.14 | −0.0319 | −0.0011 | −0.0018 |
| −0.12 | −0.0261 | −0.0011 | −0.0017 |
| −0.10 | −0.0199 | −0.0011 | −0.0016 |
| −0.08 | −0.0141 | −0.0012 | −0.0015 |
| −0.06 | −0.0090 | −0.0014 | −0.0015 |
| −0.04 | −0.0051 | −0.0017 | −0.0017 |
| −0.02 | −0.0028 | −0.0019 | −0.0019 |
| 0.00 | −0.0020 | −0.0020 | −0.0020 |
| 0.02 | −0.0028 | −0.0019 | −0.0019 |
| 0.04 | −0.0051 | −0.0017 | −0.0017 |
| 0.06 | −0.0090 | −0.0014 | −0.0015 |
| 0.08 | −0.0141 | −0.0012 | −0.0015 |
| 0.10 | −0.0199 | −0.0011 | −0.0016 |
| 0.12 | −0.0261 | −0.0011 | −0.0017 |
| 0.14 | −0.0319 | −0.0011 | −0.0018 |
| 0.16 | −0.0367 | −0.0011 | −0.0019 |
| 0.18 | −0.0403 | −0.0012 | −0.0018 |
| 0.20 | −0.0424 | −0.0014 | −0.0017 |
| 0.22 | −0.0431 | −0.0017 | −0.0017 |
| 0.24 | −0.0423 | −0.0022 | −0.0018 |

Its rise is its mean move away from the gap at ±0.04 Å⁻¹, and a parabola has m/mₑ = 3.81 eV Å² × k² over that rise. These masses are the fitted series' at this one point, and the next section's average over all the warm carriers.

| Along | Rise (meV) | Mass (mₑ) |
| --- | --- | --- |
| [−1 1 −1] | 3.10 | 2.0 |
| [2 2 −1] | −0.30 | bends towards the gap |
| (−0.11, 0.74, 0.67) | −0.30 | bends towards the gap |

The band at the electrons' edge, in eV from that edge, through k = (0.5, 0.5, 0):

| Distance (Å⁻¹) | Along (0.16, 0.97, 0.16) | Along [2 1 −2] | Along [2 −1 2] |
| --- | --- | --- | --- |
| −0.24 | 0.0014 | 0.0010 | 0.0003 |
| −0.22 | 0.0012 | 0.0009 | 0.0003 |
| −0.20 | 0.0011 | 0.0008 | 0.0002 |
| −0.18 | 0.0009 | 0.0007 | 0.0002 |
| −0.16 | 0.0008 | 0.0006 | 0.0002 |
| −0.14 | 0.0006 | 0.0005 | 0.0002 |
| −0.12 | 0.0005 | 0.0004 | 0.0002 |
| −0.10 | 0.0004 | 0.0003 | 0.0002 |
| −0.08 | 0.0004 | 0.0003 | 0.0002 |
| −0.06 | 0.0003 | 0.0003 | 0.0002 |
| −0.04 | 0.0003 | 0.0003 | 0.0003 |
| −0.02 | 0.0003 | 0.0003 | 0.0003 |
| 0.00 | 0.0003 | 0.0003 | 0.0003 |
| 0.02 | 0.0003 | 0.0003 | 0.0003 |
| 0.04 | 0.0003 | 0.0003 | 0.0003 |
| 0.06 | 0.0003 | 0.0003 | 0.0002 |
| 0.08 | 0.0004 | 0.0003 | 0.0002 |
| 0.10 | 0.0004 | 0.0003 | 0.0002 |
| 0.12 | 0.0005 | 0.0004 | 0.0002 |
| 0.14 | 0.0006 | 0.0005 | 0.0002 |
| 0.16 | 0.0008 | 0.0006 | 0.0002 |
| 0.18 | 0.0009 | 0.0007 | 0.0002 |
| 0.20 | 0.0011 | 0.0008 | 0.0002 |
| 0.22 | 0.0012 | 0.0009 | 0.0003 |
| 0.24 | 0.0014 | 0.0010 | 0.0003 |

Its rises and masses are found in the same way.

| Along | Rise (meV) | Mass (mₑ) |
| --- | --- | --- |
| (0.16, 0.97, 0.16) | 0.00 | flat |
| [2 1 −2] | 0.00 | flat |
| [2 −1 2] | 0.00 | flat |

### Effective masses

The mass that counts for conduction averages over every valley and band that the carriers occupy. With one time τ between collisions, σ = ne²τ/m, so the calculated σ/τ and n give the tensor 1/m without any knowledge of τ.

For holes at 300 K, BoltzTraP2 returned these densities and conductivities, with σ/τ in 10¹⁶ S/(m s):

| Fermi level into the band (eV) | Holes per cm³ | xx | xy | xz | yy | yz | zz |
| --- | --- | --- | --- | --- | --- | --- | --- |
| −0.300 | 1.46×10¹⁶ | 0.0021 | −0.0011 | 0.0016 | 0.0012 | −0.0014 | 0.0019 |
| −0.280 | 3.17×10¹⁶ | 0.0045 | −0.0024 | 0.0034 | 0.0026 | −0.0030 | 0.0042 |
| −0.260 | 6.87×10¹⁶ | 0.0098 | −0.0053 | 0.0073 | 0.0057 | −0.0064 | 0.0090 |
| −0.240 | 1.49×10¹⁷ | 0.0212 | −0.0114 | 0.0159 | 0.0124 | −0.0139 | 0.0195 |
| −0.220 | 3.23×10¹⁷ | 0.0461 | −0.0247 | 0.0344 | 0.0269 | −0.0301 | 0.0423 |
| −0.200 | 7.00×10¹⁷ | 0.0998 | −0.0535 | 0.0745 | 0.0583 | −0.0652 | 0.0918 |
| −0.180 | 1.52×10¹⁸ | 0.2162 | −0.1159 | 0.1614 | 0.1262 | −0.1412 | 0.1988 |
| −0.160 | 3.29×10¹⁸ | 0.4683 | −0.2510 | 0.3495 | 0.2734 | −0.3059 | 0.4305 |
| −0.140 | 7.12×10¹⁸ | 1.0131 | −0.5430 | 0.7560 | 0.5916 | −0.6616 | 0.9314 |
| −0.120 | 1.54×10¹⁹ | 2.1866 | −1.1717 | 1.6314 | 1.2772 | −1.4278 | 2.0100 |
| −0.100 | 3.32×10¹⁹ | 4.6961 | −2.5149 | 3.5025 | 2.7447 | −3.0653 | 4.3158 |
| −0.080 | 7.12×10¹⁹ | 9.9797 | −5.3371 | 7.4371 | 5.8410 | −6.5090 | 9.1674 |

Between those rows, the 1.0×10¹⁷ holes per cm³ of a net doping of 10¹⁷ have this σ/τ, in the same unit:

```
    0.014264    -0.007647     0.010646
   -0.007647     0.008327    -0.009317
    0.010646    -0.009317     0.013114
```

Dividing by ne²/mₑ = 0.2818, also in that unit, gives 1/m in 1/mₑ:

```
    0.05062    -0.02714     0.03778
   -0.02714     0.02955    -0.03306
    0.03778    -0.03306     0.04654
```

Its principal masses are 9.2 along [1 −1 1], over 30 along [2 2 −1] and over 30 along (−0.11, 0.74, 0.67). The conductivity mass of grains side by side is their harmonic mean, 23.7 mₑ. The Fermi level lies 0.250 eV from the edge, inside the gap, where one parabolic band of free electrons would hold 1.57×10¹⁵ per cm³. The density-of-states mass is therefore (1.00×10¹⁷/1.57×10¹⁵)^(2/3) = 16.0 mₑ.

With four different tenths of the k-points left out of the fit, though never the two at the edges, the conductivity mass is 24.18, 23.85, 23.77 and 23.59. Its largest change, 0.51 mₑ, is taken as the error from the sampling.

For electrons at 300 K, BoltzTraP2 returned these densities and conductivities, with σ/τ in 10¹⁶ S/(m s):

| Fermi level into the band (eV) | Electrons per cm³ | xx | xy | xz | yy | yz | zz |
| --- | --- | --- | --- | --- | --- | --- | --- |
| −0.298 | 1.36×10¹⁶ | 0.0000 | 0.0000 | 0.0000 | 0.0000 | 0.0000 | 0.0000 |
| −0.278 | 2.94×10¹⁶ | 0.0000 | 0.0000 | 0.0000 | 0.0000 | 0.0000 | 0.0000 |
| −0.258 | 6.38×10¹⁶ | 0.0000 | 0.0000 | 0.0000 | 0.0001 | 0.0000 | 0.0000 |
| −0.238 | 1.38×10¹⁷ | 0.0000 | 0.0000 | 0.0000 | 0.0001 | 0.0000 | 0.0001 |
| −0.218 | 3.00×10¹⁷ | 0.0001 | 0.0000 | 0.0000 | 0.0003 | 0.0000 | 0.0001 |
| −0.198 | 6.49×10¹⁷ | 0.0002 | 0.0001 | −0.0001 | 0.0006 | 0.0001 | 0.0002 |
| −0.178 | 1.41×10¹⁸ | 0.0004 | 0.0002 | −0.0002 | 0.0014 | 0.0002 | 0.0005 |
| −0.158 | 3.05×10¹⁸ | 0.0008 | 0.0005 | −0.0005 | 0.0030 | 0.0004 | 0.0011 |
| −0.138 | 6.59×10¹⁸ | 0.0017 | 0.0010 | −0.0010 | 0.0064 | 0.0009 | 0.0024 |
| −0.118 | 1.42×10¹⁹ | 0.0036 | 0.0021 | −0.0022 | 0.0137 | 0.0019 | 0.0052 |
| −0.098 | 3.04×10¹⁹ | 0.0076 | 0.0045 | −0.0046 | 0.0290 | 0.0040 | 0.0111 |
| −0.078 | 6.44×10¹⁹ | 0.0156 | 0.0093 | −0.0095 | 0.0599 | 0.0083 | 0.0229 |

Between those rows, the 1.0×10¹⁷ electrons per cm³ of a net doping of 10¹⁷ have this σ/τ, in the same unit:

```
    0.000025     0.000015    -0.000015
    0.000015     0.000097     0.000013
   -0.000015     0.000013     0.000037
```

Dividing by ne²/mₑ = 0.2818, also in that unit, gives 1/m in 1/mₑ:

```
    0.00009     0.00005    -0.00005
    0.00005     0.00034     0.00005
   -0.00005     0.00005     0.00013
```

Its principal masses are over 30 along (0.16, 0.97, 0.16), over 30 along [−2 −1 2] and over 30 along [2 −1 2]. The conductivity mass of grains side by side is their harmonic mean, 5300 mₑ, which says only that the band is flat and its carriers are localised. The Fermi level lies 0.246 eV from the edge, inside the gap, where one parabolic band of free electrons would hold 1.83×10¹⁵ per cm³. The density-of-states mass is therefore (1.00×10¹⁷/1.83×10¹⁵)^(2/3) = 14.4 mₑ.

With four different tenths of the k-points left out of the fit, though never the two at the edges, the conductivity mass is 5335, 5300, 5287 and 5297. Its largest change, 37 mₑ, is taken as the error from the sampling. BoltzTraP2's four fits and sums, for both carriers, took 17 s on 4 CPUs (AMD EPYC).

Hotter carriers reach further from the edge, where a band is no longer a parabola and other valleys begin:

| Carriers | T (K) | Lightest | Middle | Heaviest | Conductivity mass | Density-of-states mass |
| --- | --- | --- | --- | --- | --- | --- |
| holes | 300 | 9.16 | over 30 | over 30 | 23.7 | 16.0 |
| holes | 600 | 20.2 | over 30 | over 30 | over 30 | 13.1 |
| holes | 900 | over 30 | over 30 | over 30 | over 30 | 11.2 |
| electrons | 300 | over 30 | over 30 | over 30 | over 30 | 14.4 |
| electrons | 600 | over 30 | over 30 | over 30 | over 30 | 7.44 |
| electrons | 900 | over 30 | over 30 | over 30 | over 30 | 5.17 |

### The undoped crystal

A band holds carriers as N = 2(m kT/2πħ²)^(3/2) levels at its edge would, with m the density-of-states mass above. Heat then excites nᵢ = √(N_c N_v) exp(−E_g/2kT) of each kind. The gap is 2.498 eV, as these bands have it, and is kept at its value for atoms at rest.

| T (K) | N_c (per cm³) | N_v (per cm³) | E_g/2kT | nᵢ (per cm³) | Fermi level above the valence top (eV) |
| --- | --- | --- | --- | --- | --- |
| 300 | 1.37×10²¹ | 1.60×10²¹ | 48.31 | 1.55 | 1.251 |
| 600 | 1.44×10²¹ | 3.37×10²¹ | 24.16 | 7.12×10¹⁰ | 1.271 |
| 900 | 1.53×10²¹ | 4.89×10²¹ | 16.10 | 2.78×10¹⁴ | 1.294 |

### Limits

A mass's error bar is its largest change when a tenth of the k-points is left out of the fit. That covers the sampling alone, and not the functional or the model. Spin–orbit coupling is left out of S82, though heavy elements make up much of a band edge in the run that relaxed the cell, so that side's mass is uncertain. Any open shell's filling is the one in which the run settled, and wasn't compared with others. No Boltzmann mobility is given. Moments that heat has disordered would scatter the carriers and change their bands, which this calculation leaves out. Whether the crystal can be doped is a question for its defects.

## Thermoelectric transport in Na4MnSiPt2Pb4CSeF36 (S82)

The bands are VASP's, in r²SCAN, with a Hubbard U where the polymorph has one.

The values are those of state S82, which stands for the polymorph. The bands, and any rates of scattering, are those of the calculation of the carriers.

### From the bands alone

The Seebeck coefficient S is the mean entropy that a carrier takes with it, over its charge. It depends on how the time between collisions changes with energy, and not on its size, so with few carriers, all of one kind, the bands nearly settle it. Rigid bands are filled to each doping. Two simple models show how much it hangs on the scattering: one time for all carriers, and a rate in proportion to the density of states, as sound waves give. σ/τ is the conductivity for each second of that one time. A mean S is tr(σS)/tr σ, in which each direction counts by its conductivity, so off-diagonal terms can put it outside the three entries shown. The second model's rate can turn the sign of S, which is that model's doing and no prediction. Where heat excites about as many carriers as the doping gives, electrons and holes cancel in S, which then hangs on the gap and on the ratio of their times.

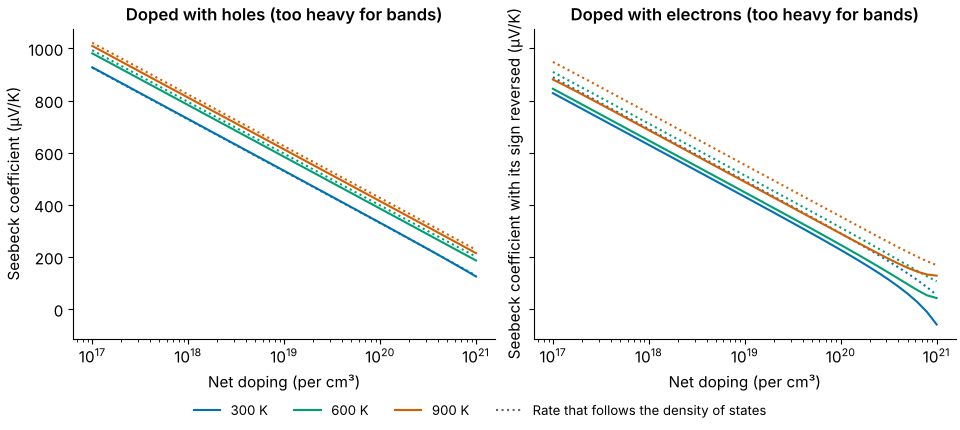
The Seebeck coefficient of Na4MnSiPt2Pb4CSeF36 (S82) from its bands alone, for grains side by side. Solid lines give every carrier the same time between collisions, and dotted ones a rate of scattering in proportion to the density of states. Where the carriers are too heavy for bands, the values are only formal.

With holes, which are too heavy for band transport, so that these are formal values, BoltzTraP2's sums give the following, with S in μV/K:

| T (K) | Net doping per cm³ | Fermi level into the band (eV) | S xx | S yy | S zz | Mean S | Mean S in the second model | σ/τ (S/(m s)) |
| --- | --- | --- | --- | --- | --- | --- | --- | --- |
| 300 | 10¹⁷ | −0.250 | +931 | +1004 | +943 | +927 | +926 | 1.19×10¹⁴ |
| 300 | 3×10¹⁷ | −0.222 | +836 | +909 | +848 | +833 | +831 | 3.57×10¹⁴ |
| 300 | 10¹⁸ | −0.191 | +733 | +806 | +744 | +729 | +727 | 1.19×10¹⁵ |
| 300 | 3×10¹⁸ | −0.162 | +638 | +711 | +650 | +634 | +633 | 3.57×10¹⁵ |
| 300 | 10¹⁹ | −0.131 | +534 | +607 | +546 | +530 | +529 | 1.19×10¹⁶ |
| 300 | 3×10¹⁹ | −0.103 | +439 | +512 | +451 | +436 | +434 | 3.54×10¹⁶ |
| 300 | 10²⁰ | −0.071 | +335 | +408 | +347 | +331 | +330 | 1.16×10¹⁷ |
| 300 | 3×10²⁰ | −0.041 | +238 | +311 | +251 | +235 | +235 | 3.31×10¹⁷ |
| 300 | 10²¹ | −0.005 | +126 | +199 | +144 | +125 | +128 | 9.13×10¹⁷ |
| 600 | 10¹⁷ | −0.539 | +976 | +1012 | +1021 | +981 | +993 | 5.64×10¹³ |
| 600 | 3×10¹⁷ | −0.482 | +881 | +917 | +926 | +886 | +898 | 1.69×10¹⁴ |
| 600 | 10¹⁸ | −0.420 | +777 | +814 | +823 | +782 | +794 | 5.64×10¹⁴ |
| 600 | 3×10¹⁸ | −0.363 | +683 | +719 | +728 | +688 | +700 | 1.69×10¹⁵ |
| 600 | 10¹⁹ | −0.301 | +579 | +615 | +624 | +584 | +596 | 5.63×10¹⁵ |
| 600 | 3×10¹⁹ | −0.244 | +484 | +520 | +530 | +489 | +501 | 1.69×10¹⁶ |
| 600 | 10²⁰ | −0.181 | +380 | +416 | +426 | +386 | +398 | 5.56×10¹⁶ |
| 600 | 3×10²⁰ | −0.123 | +285 | +320 | +332 | +291 | +303 | 1.62×10¹⁷ |
| 600 | 10²¹ | −0.055 | +179 | +212 | +230 | +187 | +202 | 4.82×10¹⁷ |
| 900 | 10¹⁷ | −0.837 | +1001 | +1021 | +1051 | +1009 | +1022 | 3.80×10¹³ |
| 900 | 3×10¹⁷ | −0.752 | +907 | +926 | +956 | +915 | +927 | 1.14×10¹⁴ |
| 900 | 10¹⁸ | −0.659 | +803 | +822 | +853 | +811 | +823 | 3.80×10¹⁴ |
| 900 | 3×10¹⁸ | −0.574 | +708 | +728 | +758 | +716 | +729 | 1.14×10¹⁵ |
| 900 | 10¹⁹ | −0.480 | +604 | +624 | +654 | +613 | +625 | 3.79×10¹⁵ |
| 900 | 3×10¹⁹ | −0.395 | +510 | +529 | +559 | +518 | +530 | 1.14×10¹⁶ |
| 900 | 10²⁰ | −0.301 | +406 | +425 | +456 | +414 | +426 | 3.76×10¹⁶ |
| 900 | 3×10²⁰ | −0.214 | +311 | +329 | +361 | +319 | +332 | 1.10×10¹⁷ |
| 900 | 10²¹ | −0.115 | +205 | +222 | +257 | +215 | +228 | 3.42×10¹⁷ |

With four different tenths of the k-points left out of the fit, the mean S at 300 K and 10¹⁹ holes per cm³ is +529.1, +530.4, +530.2 and +529.8.

With electrons, which are too heavy for band transport, so that these are formal values, BoltzTraP2's sums give the following, with S in μV/K:

| T (K) | Net doping per cm³ | Fermi level into the band (eV) | S xx | S yy | S zz | Mean S | Mean S in the second model | σ/τ (S/(m s)) |
| --- | --- | --- | --- | --- | --- | --- | --- | --- |
| 300 | 10¹⁷ | −0.246 | −830 | −828 | −830 | −828 | −889 | 5.32×10¹¹ |
| 300 | 3×10¹⁷ | −0.218 | −735 | −733 | −735 | −734 | −795 | 1.60×10¹² |
| 300 | 10¹⁸ | −0.187 | −631 | −629 | −632 | −630 | −691 | 5.31×10¹² |
| 300 | 3×10¹⁸ | −0.158 | −536 | −534 | −537 | −535 | −596 | 1.59×10¹³ |
| 300 | 10¹⁹ | −0.127 | −432 | −430 | −433 | −431 | −492 | 5.28×10¹³ |
| 300 | 3×10¹⁹ | −0.098 | −337 | −334 | −337 | −335 | −397 | 1.56×10¹⁴ |
| 300 | 10²⁰ | −0.066 | −229 | −226 | −229 | −227 | −291 | 4.96×10¹⁴ |
| 300 | 3×10²⁰ | −0.033 | −121 | −118 | −122 | −119 | −189 | 1.27×10¹⁵ |
| 300 | 10²¹ | +0.022 | +43 | +64 | +38 | +59 | −54 | 1.73×10¹⁵ |
| 600 | 10¹⁷ | −0.495 | −877 | −832 | −886 | −845 | −910 | 2.76×10¹¹ |
| 600 | 3×10¹⁷ | −0.438 | −782 | −738 | −792 | −750 | −815 | 8.27×10¹¹ |
| 600 | 10¹⁸ | −0.376 | −679 | −634 | −688 | −647 | −711 | 2.76×10¹² |
| 600 | 3×10¹⁸ | −0.319 | −584 | −539 | −593 | −552 | −617 | 8.26×10¹² |
| 600 | 10¹⁹ | −0.257 | −480 | −435 | −489 | −448 | −513 | 2.74×10¹³ |
| 600 | 3×10¹⁹ | −0.199 | −385 | −339 | −395 | −353 | −418 | 8.12×10¹³ |
| 600 | 10²⁰ | −0.134 | −281 | −232 | −291 | −246 | −313 | 2.59×10¹⁴ |
| 600 | 3×10²⁰ | −0.070 | −186 | −126 | −198 | −145 | −215 | 6.77×10¹⁴ |
| 600 | 10²¹ | +0.034 | −91 | +14 | −112 | −42 | −107 | 1.24×10¹⁵ |
| 900 | 10¹⁷ | −0.747 | −934 | −851 | −924 | −880 | −948 | 2.02×10¹¹ |
| 900 | 3×10¹⁷ | −0.662 | −852 | −760 | −838 | −790 | −855 | 6.07×10¹¹ |
| 900 | 10¹⁸ | −0.569 | −750 | −657 | −736 | −686 | −752 | 2.02×10¹² |
| 900 | 3×10¹⁸ | −0.484 | −655 | −562 | −641 | −592 | −657 | 6.06×10¹² |
| 900 | 10¹⁹ | −0.390 | −552 | −459 | −537 | −488 | −553 | 2.01×10¹³ |
| 900 | 3×10¹⁹ | −0.304 | −457 | −363 | −443 | −393 | −459 | 5.98×10¹³ |
| 900 | 10²⁰ | −0.207 | −355 | −258 | −339 | −290 | −355 | 1.93×10¹⁴ |
| 900 | 3×10²⁰ | −0.111 | −266 | −160 | −246 | −197 | −261 | 5.26×10¹⁴ |
| 900 | 10²¹ | +0.030 | −204 | −68 | −154 | −128 | −169 | 1.31×10¹⁵ |

With four different tenths of the k-points left out of the fit, the mean S at 300 K and 10¹⁹ electrons per cm³ is −430.8, −430.8, −430.8 and −430.8.

### Limits

The error bar on a Seebeck coefficient from the bands alone is its largest change when a tenth of the k-points is left out of the fit. That covers the sampling alone, and not the functional or the model. Spin–orbit coupling is left out of S82, though heavy elements make up much of a band edge in the run that relaxed the cell, so that side's mass is uncertain. U − J is 2.5 eV on Mn d, as fixed by matching HSE06's moment in this compound. The moments were started parallel, which needn't be the lowest order, and the cell ended with 3.0 μB. That state is kept at every temperature. That parts the two spins' edges by 6 meV for holes and 661 meV for electrons. Once heat disorders the moments both spins would count alike, which can double a band's effective density of states and add up to (k/e) ln 2 to the size of its Seebeck coefficient. Any open shell's filling is the one in which the run settled, and wasn't compared with others. No power factor is given. Moments that heat has disordered would scatter the carriers and change their bands, which this calculation leaves out. The holes are so heavy that they may hop, and the Seebeck coefficient of a band then doesn't apply. The electrons are so heavy that they may hop, and the Seebeck coefficient of a band then doesn't apply. The bands are taken as rigid, and as they are at 0 K. Whether the crystal can be doped so far, or survives these temperatures, isn't decided here.
